# Simulated properties of MnV3Pd2F21, polymorph S401

The nominal charges in MnV3Pd2F21 are Mn +2, V +5, Pd +2 and F -1. A structure search gave the polymorphs and their orderings their names. “The learned potential” is the interatomic potential of that search. Our DFT code, like VASP, is a plane-wave DFT code. r²SCAN+EpsX is a hybrid whose share of exact exchange is set by the crystal's calculated ε∞. These logs supplement a report on the compound, whose other calculations supply the inputs that aren't derived here.

S401, an ordered state, as relaxed in r²SCAN+rVV10 with no U, in fractional coordinates:
P1; a 5.019, b 5.209, c 13.777, α 89.7, β 84.9, γ 88.8
Mn 0.007 0.178 0.998
V 0.324 0.631 0.492
V 0.166 0.903 0.246
V 0.760 0.149 0.748
Pd 0.818 0.132 0.479
Pd 0.513 0.677 0.998
F 0.696 0.994 0.034
F 0.326 0.355 0.973
F 0.876 0.257 0.868
F 0.631 0.874 0.811
F 0.347 0.667 0.177
F 0.121 0.107 0.143
F 0.653 0.063 0.629
F 0.419 0.560 0.604
F 0.981 0.138 0.328
F 0.200 0.701 0.359
F 0.455 0.063 0.268
F 0.993 0.490 0.513
F 0.626 0.788 0.440
F 0.869 0.747 0.233
F 0.903 0.430 0.701
F 0.178 0.949 0.521
F 0.454 0.307 0.778
F 0.465 0.331 0.437
F 0.060 0.976 0.722
F 0.826 0.478 0.043
F 0.190 0.874 0.960
Mn has 6 F at 1.87–2.15 Å; V has 6 F at 1.69–2.02 Å; Pd has 4 or 6 F at 1.99–2.19 Å.
By those neighbours, no two Mn share an anion; the V polyhedra share corners with one another and form isolated groups; no two Pd share an anion. All the bonds between cations and anions together form a three-dimensional network.

A calculation below may use another cell or other axes, or relax the structure again.

## Magnetism of MnV3Pd2F21, polymorph S401

These runs look for the magnetic ground state. They fix a Hubbard U, try several fillings of the open shells, and go on to compare spin orders where there are any to compare.

Starting structure, polymorph S401, as r²SCAN+rVV10 relaxed it
atoms  volume (Å³ an atom)
27     13.286

Our DFT code, linear response in r²SCAN+U, polymorph S401, in a first state, with U in = Mn 4.0 eV, Pd 4.0 eV, V 4.0 eV, cell repeated 2×1×1
Crystal: 54 atoms, lattice volume = 717.440 Å³
V (atom 21 and its equivalents): n₀ = 2.8396, χ₀ = -0.2998 eV⁻¹, χ = -0.1187 eV⁻¹, U = 5.091 eV
V (atom 22 and its equivalents): n₀ = 2.7817, χ₀ = -0.4936 eV⁻¹, χ = -0.1249 eV⁻¹, U = 5.977 eV
V (atom 23 and its equivalents): n₀ = 2.7854, χ₀ = -0.4748 eV⁻¹, χ = -0.1245 eV⁻¹, U = 5.923 eV
Mn (atom 24 and its equivalents): n₀ = 4.7861, χ₀ = -0.1530 eV⁻¹, χ = -0.0862 eV⁻¹, U = 5.058 eV
Pd (atom 25 and its equivalents): n₀ = 8.2438, χ₀ = -0.0816 eV⁻¹, χ = -0.0745 eV⁻¹, U = 1.164 eV
Pd (atom 26 and its equivalents): n₀ = 8.4470, χ₀ = -0.1250 eV⁻¹, χ = -0.0900 eV⁻¹, U = 3.077 eV

Our DFT code, linear response in r²SCAN+U, polymorph S401, in the lowest state of the search below, with U in = Mn 5.06 eV, Pd 2.12 eV, V 5.66 eV, cell repeated 2×1×1
Crystal: 54 atoms, lattice volume = 717.440 Å³
V (atom 21 and its equivalents): n₀ = 2.7827, χ₀ = -0.2884 eV⁻¹, χ = -0.1167 eV⁻¹, U = 5.098 eV
V (atom 22 and its equivalents): n₀ = 2.7283, χ₀ = -0.4893 eV⁻¹, χ = -0.1244 eV⁻¹, U = 5.985 eV
V (atom 23 and its equivalents): n₀ = 2.7307, χ₀ = -0.4635 eV⁻¹, χ = -0.1240 eV⁻¹, U = 5.909 eV
Mn (atom 24 and its equivalents): n₀ = 4.7754, χ₀ = -0.1533 eV⁻¹, χ = -0.0848 eV⁻¹, U = 5.239 eV
Pd (atom 25 and its equivalents): n₀ = 8.2726, χ₀ = -0.0965 eV⁻¹, χ = -0.0846 eV⁻¹, U = 1.444 eV
Pd (atom 26 and its equivalents): n₀ = 8.4131, χ₀ = -0.1514 eV⁻¹, χ = -0.1048 eV⁻¹, U = 2.875 eV

U by element, polymorph S401. The U used comes from the state before the last search, as the mean over that element's sites, and the last column is how far it moves when recalculated in that search's lowest state
element  U used (eV)  from             change (eV)
Mn       5.06         linear response  0.18
Pd       2.12         linear response  0.04
V        5.66         linear response  0.0

Occupation-matrix control in r²SCAN+U, polymorph S401, V with 1 electrons on one of the cell's three V ions, over which the whole cell's energy is shared, while the others start as they last ended: 5 of 5 starts converged (the shell has 5 high-spin fillings), and the lowest 5 are listed
start            above lowest (eV an ion)  gap (eV)  moments (μB)
↑ x2-y2, ↓ none  0.0000                    0.84      V |m| 0.02 to 0.77 Mn +3.41 Pd +1.47,-0.01
↑ z2, ↓ none     0.0000                    0.84      V |m| 0.02 to 0.77 Mn +3.41 Pd +1.47,-0.01
↑ xy, ↓ none     0.0426                    0.61      V |m| 0.02 to 0.77 Mn +3.41 Pd +1.47,-0.00
↑ yz, ↓ none     0.2712                    0.88      V |m| 0.02 to 0.76 Mn +3.41 Pd +1.46,-0.00
↑ xz, ↓ none     0.3382                    0.88      V |m| 0.02 to 0.76 Mn +3.41 Pd +1.46,-0.00

Occupation-matrix control in r²SCAN+U, polymorph S401, V with 0 electrons on two of the cell's three V ions, over which the whole cell's energy is shared, while the others start as they last ended: 1 of 1 starts converged (the shell has 1 high-spin filling), and the lowest 1 are listed
start           above lowest (eV an ion)  gap (eV)  moments (μB)
↑ none, ↓ none  0.0000                    0.61      V |m| 0.02 to 0.77 Mn +3.41 Pd +1.47,-0.00

Occupation-matrix control in r²SCAN+U, polymorph S401, Mn with 4 electrons: 9 of 9 starts converged (the shell has 5 high-spin fillings), and the lowest 9 are listed
start                     above lowest (eV an ion)  gap (eV)  moments (μB)
↑ z2 xz x2-y2 xy, ↓ none  0.0000                    0.84      V |m| 0.02 to 0.77 Mn +3.41 Pd +1.47,-0.01
↑ xz yz x2-y2 xy, ↓ none  0.0117                    0.82      V |m| 0.02 to 0.77 Mn +3.41 Pd +1.47,-0.01
↑ z2 xz yz x2-y2, ↓ none  0.0117                    0.82      V |m| 0.02 to 0.77 Mn +3.41 Pd +1.47,-0.01
↑ z2 xz yz xy, ↓ none     0.0424                    0.61      V |m| 0.02 to 0.77 Mn +3.41 Pd +1.47,-0.00
↑ z2 yz x2-y2 xy, ↓ none  0.0425                    0.61      V |m| 0.02 to 0.77 Mn +3.41 Pd +1.47,-0.00
↑ xz yz xy, ↓ yz          1.3232                    1.27      V |m| 0.01 to 0.77 Mn +1.68 Pd +1.47,+0.00
↑ xz xy, ↓ xz xy          1.7201                    1.26      V |m| 0.01 to 0.77 Mn +0.01 Pd +1.47,-0.00
↑ xz yz xy, ↓ xy          2.0634                    1.21      V |m| 0.01 to 0.77 Mn +1.71 Pd +1.47,-0.01
↑ yz xy, ↓ yz xy          4.3205                    1.24      V |m| 0.01 to 0.77 Mn +0.00 Pd +1.47,-0.01

Occupation-matrix control in r²SCAN+U, polymorph S401, Pd with 8 electrons: 12 of 12 starts converged (the shell has 10 high-spin fillings), and the lowest 10 are listed
start                               above lowest (eV an ion)  gap (eV)  moments (μB)
↑ z2 xz yz x2-y2 xy, ↓ z2 xz yz     0.0000                    0.61      V |m| 0.02 to 0.77 Mn +3.41 Pd +1.47,-0.00
↑ xz yz x2-y2 xy, ↓ xz yz x2-y2 xy  0.0875                    0.59      V |m| 0.01 to 0.74 Mn +3.49 Pd -1.46,+1.30
↑ z2 xz yz x2-y2 xy, ↓ xz yz xy     0.1128                    0.54      V |m| 0.02 to 0.77 Mn +3.49 Pd +1.47,+1.30
↑ z2 xz yz x2-y2 xy, ↓ xz x2-y2 xy  0.1128                    0.54      V |m| 0.02 to 0.77 Mn +3.49 Pd +1.47,+1.30
↑ z2 xz yz x2-y2 xy, ↓ xz yz x2-y2  0.1128                    0.54      V |m| 0.02 to 0.77 Mn +3.49 Pd +1.47,+1.30
↑ z2 xz yz x2-y2 xy, ↓ z2 x2-y2 xy  0.1128                    0.54      V |m| 0.02 to 0.77 Mn +3.49 Pd +1.47,+1.30
↑ z2 xz yz x2-y2 xy, ↓ yz x2-y2 xy  0.1129                    0.54      V |m| 0.02 to 0.77 Mn +3.49 Pd +1.47,+1.30
↑ z2 xz yz x2-y2 xy, ↓ z2 yz x2-y2  0.1129                    0.54      V |m| 0.02 to 0.77 Mn +3.49 Pd +1.47,+1.30
↑ z2 xz yz xy, ↓ z2 xz yz xy        0.2485                    0.99      V |m| 0.01 to 0.75 Mn +3.41 Pd +0.01,-0.01
↑ z2 xz yz x2-y2 xy, ↓ z2 xz xy     0.3606                    0.93      V |m| 0.02 to 0.77 Mn +3.48 Pd +1.47,+1.33

U-ramping in r²SCAN+U, polymorph S401
share of U  E (eV)        gap (eV)
0           -43640.14018  0.099
0.1         -43638.19503  0.232
0.2         -43636.26765  0.105
0.4         -43632.48234  0.036
0.6         -43628.78608  0.25
0.8         -43625.15218  0.573
1           -43621.57793  0.844

The routes to the ground state at that U, polymorph S401. Each is named for its start, which the run is free to leave. The fillings tried have the nominal charge's count of electrons, or one within an electron of it. Where none of them beat the state that the search began with, an element's lowest filling is that state's
route                          E (eV)        gap (eV)  moments (μB)
lowest of all                  -43621.61414  1.285     V -0.74,+0.03,+0.02 Mn +3.41 Pd +1.46,-0.01
each element's lowest filling  -43621.5355   0.613     V +0.77,+0.03,+0.02 Mn +3.41 Pd +1.47,-0.00
Our code's search              -43621.61414  1.285     V -0.74,+0.03,+0.02 Mn +3.41 Pd +1.46,-0.01
U-ramping                      -43621.57793  0.844     V +0.77,+0.04,+0.02 Mn +3.41 Pd +1.47,-0.01

Unlike fillings after relaxation of the cell and atoms in r²SCAN+U+D4, polymorph S401. The spin orders are calculated on filling 2
state      atoms  volume (Å³ an atom)  space group  E (eV)        gap (eV)  moments (μB)
filling 1  27     13.963               P1           -43623.02807  1.359     V +0.79,+0.03,+0.02 Mn +3.43 Pd +1.46,-0.01
filling 2  27     14.075               P1           -43623.48974  1.468     V +0.80,+0.05,+0.03 Mn +3.42 Pd +1.46,+1.44
filling 3  27     13.986               P1           -43622.90659  1.462     V +0.80,+0.02,+0.02 Mn +3.43 Pd +1.46,-0.01

The same in HSE06+D4, polymorph S401
state      E (eV)        gap (eV)  moments (μB)
filling 2  -43561.61176  1.724     V +0.76,+0.03,+0.02 Mn +3.32 Pd +1.47,+1.47
filling 1  -43561.32768  1.725     V +0.76,+0.02,+0.01 Mn +3.33 Pd +1.47,+0.00
filling 3  -43561.22267  1.916     V +0.77,+0.02,+0.01 Mn +3.33 Pd +1.47,+0.00

The primitive cell to which the supercells and wavevectors below refer, and its spins, polymorph S401
a =   5.2493  -0.0187   0.1293  (Å; length 5.251)
b =   0.0541   5.3669   0.2285  (Å; length 5.372)
c =   1.4294   0.8672  13.5610  (Å; length 13.664)
element  fractional position   moment (μB)
V        0.3082 0.5619 0.4923  +0.80
Mn       0.0178 0.2650 0.9954  +3.42
Pd       0.7997 0.0642 0.4869  +1.46
Pd       0.5271 0.7718 0.9924  +1.44

Collinear spin orders in r²SCAN+U, polymorph S401: the lowest 14 of 40, each against parallel spins in its own supercell (rows of the matrix on the primitive cell)
supercell    spins     above parallel (meV a primitive cell)  gap (eV)
100/010/001  uudu      -25.046                                1.43
100/010/002  udddduuu  -24.397                                1.43
100/010/002  uududdud  -24.022                                1.41
100/010/001  uddd      -23.378                                1.41
100/011/002  uududuuu  -14.642                                1.42
100/011/002  uuuududu  -12.014                                1.42
101/010/002  uuuudddd  -9.577                                 1.50
101/010/002  uuduudud  -5.956                                 1.53
100/011/002  uududdud  -4.810                                 1.50
101/011/002  uudduddd  -2.486                                 1.47
101/010/002  uududdud  -1.681                                 1.53
100/011/002  uuuuuddd  -1.666                                 1.47
101/010/002  udddduuu  -1.457                                 1.50
100/010/001  udud      -1.399                                 1.44

The order that is called the lowest from here on, polymorph S401
uudu in 100/010/001

Heisenberg fit, E = −Σ J s·s′ over pairs of unit spins within 7.0 Å, polymorph S401: 40 orders, rms energy 16.829 meV, rms miss of an order that is left out 2.793 meV
pair   distance (Å)  pairs a cell  J (meV)         error (meV)
Mn–Mn  5.25–5.25     1             -0.474          0.403
Mn–Mn  5.37–5.37     1             -0.002          0.422
Mn–Pd  3.72–3.74     2             2.384           0.183
Mn–Pd  3.75–3.75     1             4.785           0.325
Mn–Pd  3.82–3.82     1             11.600          0.324
Mn–Pd  6.64–6.64     1             -0.109          0.228
Mn–V   6.86–6.86     1             not determined
Pd–Pd  5.25–5.25     2             -0.392          0.211
Pd–Pd  5.37–5.37     2             -0.182          0.236
Pd–Pd  6.88–6.88     1             -0.252          0.191
Pd–V   3.70–3.70     1             -3.120          0.297
Pd–V   3.74–3.74     1             -0.995          0.295
Pd–V   3.78–3.78     1             -4.231          0.302
Pd–V   3.81–3.81     1             -3.710          0.301
Pd–V   6.75–6.75     1             -0.161          0.217
V–V    5.25–5.25     1             0.328           0.408
V–V    5.37–5.37     1             -0.073          0.387

Our DFT code, HSE06, polymorph S401, the lowest order, run in supercell 100/010/002
Crystal: 54 atoms, lattice volume = 760.056 Å³
Magnetization: 10.0000 μB (242.0000 up, 232.0000 down)
Absolute magnetization: 18.2316 μB (∫|ρ↑−ρ↓|, with the PAW one-centre terms)
E sigma→0 (E₀):  -87118.420937 eV

Our DFT code, HSE06, polymorph S401, a rival (udddduuu in 100/010/002), run in supercell 100/010/002
Crystal: 54 atoms, lattice volume = 760.056 Å³
Magnetization: 0.0000 μB (237.0000 up, 237.0000 down)
Absolute magnetization: 18.2612 μB (∫|ρ↑−ρ↓|, with the PAW one-centre terms)
E sigma→0 (E₀):  -87118.418721 eV

That rival above the lowest order, polymorph S401. It is the closest among the orders that fit one supercell with the lowest, kept their moments before the hybrid and differ from it in the fitted pairs' alignments. The hybrid's difference is rounded to a hundredth of a meV
functional  meV a primitive cell
r²SCAN+U    0.649
HSE06       1.110

Classical Monte Carlo on the fitted couplings, without anisotropy, polymorph S401. Those that aren't determined keep the damped fit's own values. The order parameter m is the root of the spins' share in their strongest wavevector, and the other columns are the largest cell's. χ is from the net moment's mean square with nothing subtracted, so in a cell with a net moment it grows with the cell
T (K)  m, 288 spins  m, 1600 spins  m, 4704 spins  C (k_B a spin)  χ (μB/T a spin)  net moment / saturation  wavevector
8.33   0.859         0.827          0.854          1.16            0.764            0.039                    0 0 0.5
10.3   0.848         0.801          0.823          0.98            0.999            0.051                    0 0 0.5
13.7   0.794         0.763          0.767          1.05            0.906            0.054                    0 0 0.5
18.1   0.713         0.623          0.557          1.14            1.38             0.080                    0 0 0.5
22.4   0.631         0.512          0.523          1.40            0.963            0.075                    0 0 0.5
29.8   0.468         0.326          0.259          1.39            1.4              0.103                    0 0 0.333
39.5   0.319         0.180          0.119          0.95            0.281            0.052                    0 0 0.167
50     0.263         0.137          0.088          0.60            0.0851           0.033                    0 0 0.333
64.9   0.240         0.119          0.075          0.42            0.0449           0.027                    0 0 0.333

Peaks in that Monte Carlo, polymorph S401
spins  peak of m's variance (K)  maximum of smoothed C (K)  its height (k_B a spin)
288    15.71                     32                         1.44
1600   12.74                     27.8                       1.53
4704   26.95                     27.8                       1.60
peak of m's variance for 8 sets of couplings drawn from the fit's errors, each cooled through half as many temperatures, 288 spins (K): 6.64, 26.64, 16.24, 33.06, 34.16, 16.42, 10.55, 15.74
their standard deviation (K): 10.2
m at the lowest temperature (1.76 K), from the smallest cell to the largest: 0.972, 0.960, 0.969
the largest cell's strongest wavevector at the 43 temperatures below the peak: 0 0 0.5 at 41; 0 0 0.333 at 2
its highest m there: 0.970

The lowest order after its own relaxation in r²SCAN+U+D4, polymorph S401
state         atoms  volume (Å³ an atom)  space group  E (eV)        gap (eV)  moments (μB)
lowest order  27     14.02                P1           -43623.51817  1.472     V +0.74,+0.02,+0.01 Mn +3.42 Pd -1.46,+1.44



Our DFT code, the lowest of the runs with spin–orbit coupling, polymorph S401. Fully relativistic potentials give this energy a zero of its own.
r²SCAN+U gives a shell that isn't half full too little orbital moment, in an f shell by several times, so its orbital and total moments here are unreliable
Magnetization: |M| = 4.9982 μB,  M = (+1.3568, +4.5349, +1.6048) μB
E sigma→0 (E₀):  -43603.093982 eV
--- Hubbard shell moments (per corrected site; Tr N in electrons; μ in μ_B) ---
  shell 0 (V): Tr N=2.7550  μ_S=(+0.2674, +0.8989, +0.3178)  μ_L=(-0.0024, -0.0245, -0.0025)  μ=(+0.2650, +0.8745, +0.3153)
  shell 1 (V): Tr N=2.7216  μ_S=(+0.0062, +0.0212, +0.0081)  μ_L=(-0.0002, -0.0004, -0.0006)  μ=(+0.0060, +0.0208, +0.0076)
  shell 2 (V): Tr N=2.7252  μ_S=(+0.0035, +0.0118, +0.0040)  μ_L=(-0.0000, -0.0006, +0.0021)  μ=(+0.0035, +0.0112, +0.0061)
  shell 3 (Mn): Tr N=4.7933  μ_S=(+1.0793, +3.5965, +1.2731)  μ_L=(-0.0036, -0.0044, -0.0067)  μ=(+1.0756, +3.5921, +1.2664)
  shell 4 (Pd): Tr N=8.2656  μ_S=(-0.4249, -1.4171, -0.5016)  μ_L=(-0.0609, -0.2015, -0.0668)  μ=(-0.4857, -1.6186, -0.5683)
  (the other shells' lines are left out)

Our DFT code, high-frequency dielectric tensor by linear response in HSE06, polymorph S401, and the hybrid's share of exact exchange
  2.708   -0.017   -0.072
 -0.017    2.659    0.006
 -0.072    0.006    2.698
3 / trace = 3 / 8.064 = 0.372

On the structure relaxed in r2SCAN+EpsX+D4, polymorph S401 (27 atoms, P1, 13.826 Å³ an atom). The gaps are between the points of a coarse k-mesh, and so are upper limits
method and order                E (eV)        gap (eV)  net moment (μB)  moments (μB)
r2SCAN+EpsX+D4, lowest order    -43615.82225  4.56      5.0              V +0.72,+0.01,+0.00 Mn +3.31 Pd -1.54,+1.54
r2SCAN+EpsX+D4, parallel spins  -43615.79908  4.563     9.0              V +0.75,+0.02,+0.01 Mn +3.31 Pd +1.54,+1.54
HSE06+D4, lowest order          -43561.69772  2.113     5.0              V +0.69,+0.01,+0.01 Mn +3.25 Pd -1.45,+1.47

The lowest order's own cell after that relaxation, and its moments over 0.3 μB, polymorph S401
a =   5.2254  -0.0187   0.1098  (Å; length 5.227)
b =   0.0526   5.3368   0.2417  (Å; length 5.343)
c =   1.3751   0.9004  13.4553  (Å; length 13.555)
element  fractional position   moment (μB)
V        0.3059 0.5651 0.4929  +0.72
Mn       0.0156 0.2606 0.9945  +3.31
Pd       0.7992 0.0691 0.4853  -1.53
Pd       0.5255 0.7671 0.9915  +1.54

### Limits

An order is the lowest only among the collinear ones that were tried, and on the one state of the open shells that they started from. Any temperature is for classical spins with fitted couplings. For an open f shell that isn't half filled, those leave out the shell's large anisotropy, and the temperature is no prediction.

## Thermal expansion and heat capacity of polymorph S401

The phonons here are calculated in the learned interatomic potential that was used for the structure search.

A harmonic crystal doesn't expand. A real one does because its frequencies change with strain, so that straining it can lower the phonons' free energy at the cost of some elastic energy. Two routes are taken. The first expands to first order about the static structure, which gives every direction. The second finds the least of the free energy over several volumes, which also gives the bulk modulus against temperature, but it keeps the static shape of the cell at each volume. Neither includes the change of frequency that the phonons' own amplitudes bring.

### Polymorph S401

The structure (P1, 27 atoms) was taken from DFT and relaxed again in the learned potential, since phonons need a structure at rest in the forces that are used. Its volume went from 13.286 to 13.542 Å³ per atom, a change of 1.9%, and the furthest that an atom moved within the cell was 0.135 Å. The conventional cell is then a = 5.019, b = 5.241 and c = 13.943 Å, with α = 88.7°, β = 85.7° and γ = 89.2°.

The force constants come from moving each of the 27 atoms of the primitive cell by ±0.02 Å along three axes, in a supercell of 2619 atoms. On a mesh of 12×12×4 wave vectors, which avoids Γ, the frequencies reach 24.91 THz and average 9.39 THz. The lowest is 0.23 THz, so none is imaginary.

The mesh's modes are spread as follows, per atom of the crystal. Each mode is divided among the elements by their shares of its kinetic energy.

| Frequency (THz) | All | F | V | Mn | Pd |
| --- | --- | --- | --- | --- | --- |
| 0.00 to 0.83 | 0.0135 | 0.0072 | 0.0025 | 0.0008 | 0.0030 |
| 0.83 to 1.66 | 0.1637 | 0.1116 | 0.0299 | 0.0038 | 0.0184 |
| 1.66 to 2.49 | 0.2045 | 0.1471 | 0.0255 | 0.0057 | 0.0261 |
| 2.49 to 3.32 | 0.2418 | 0.1777 | 0.0159 | 0.0056 | 0.0424 |
| 3.32 to 4.15 | 0.1457 | 0.1032 | 0.0080 | 0.0039 | 0.0307 |
| 4.15 to 4.98 | 0.1506 | 0.1134 | 0.0121 | 0.0044 | 0.0207 |
| 4.98 to 5.81 | 0.1708 | 0.1420 | 0.0079 | 0.0078 | 0.0131 |
| 5.81 to 6.64 | 0.1717 | 0.1418 | 0.0101 | 0.0097 | 0.0101 |
| 6.64 to 7.47 | 0.1367 | 0.1050 | 0.0084 | 0.0111 | 0.0122 |
| 7.47 to 8.30 | 0.0892 | 0.0726 | 0.0074 | 0.0055 | 0.0038 |
| 8.30 to 9.14 | 0.1187 | 0.0986 | 0.0123 | 0.0029 | 0.0048 |
| 9.14 to 9.97 | 0.2427 | 0.2024 | 0.0327 | 0.0036 | 0.0040 |
| 9.97 to 10.80 | 0.2173 | 0.1871 | 0.0189 | 0.0062 | 0.0052 |
| 10.80 to 11.63 | 0.0878 | 0.0646 | 0.0099 | 0.0070 | 0.0063 |
| 11.63 to 12.46 | 0.0490 | 0.0320 | 0.0039 | 0.0061 | 0.0070 |
| 12.46 to 13.29 | 0.0298 | 0.0169 | 0.0000 | 0.0067 | 0.0063 |
| 13.29 to 14.12 | 0.0170 | 0.0136 | 0.0000 | 0.0006 | 0.0028 |
| 14.12 to 14.95 | 0.0710 | 0.0661 | 0.0028 | 0.0006 | 0.0015 |
| 14.95 to 15.78 | 0.0487 | 0.0456 | 0.0023 | 0.0003 | 0.0005 |
| 15.78 to 16.61 | 0.1004 | 0.0816 | 0.0114 | 0.0066 | 0.0009 |
| 16.61 to 17.44 | 0.0552 | 0.0440 | 0.0057 | 0.0044 | 0.0010 |
| 17.44 to 18.27 | 0.0984 | 0.0773 | 0.0176 | 0.0031 | 0.0003 |
| 18.27 to 19.10 | 0.0943 | 0.0790 | 0.0103 | 0.0040 | 0.0010 |
| 19.10 to 19.93 | 0.0222 | 0.0150 | 0.0071 | 0.0002 | 0.0000 |
| 19.93 to 20.76 | 0.0370 | 0.0340 | 0.0029 | 0.0001 | 0.0000 |
| 20.76 to 21.59 | 0.0700 | 0.0603 | 0.0094 | 0.0002 | 0.0000 |
| 21.59 to 22.42 | 0.0206 | 0.0129 | 0.0077 | 0.0000 | 0.0000 |
| 22.42 to 23.25 | 0.0313 | 0.0184 | 0.0128 | 0.0000 | 0.0000 |
| 23.25 to 24.08 | 0.0451 | 0.0262 | 0.0188 | 0.0001 | 0.0000 |
| 24.08 to 24.91 | 0.0553 | 0.0362 | 0.0191 | 0.0000 | 0.0000 |

#### Heat capacity and entropy

With x = hν/kT, a mode adds k·x²eˣ/(eˣ − 1)² to the heat capacity, k[x/(eˣ − 1) − ln(1 − e⁻ˣ)] to the entropy, and hν/2 + kT ln(1 − e⁻ˣ) to the free energy. These are averaged over the mesh, and given per atom. The mean square frequency is 129.00 THz², which corresponds to a Debye temperature of (h/k)·√(5⟨ν²⟩/3) = 704 K.

| T (K) | Free energy (meV) | Energy (meV) | Entropy (k) | Cv (k) | Cv (J/(g K)) |
| --- | --- | --- | --- | --- | --- |
| 0 | 58.27 | 58.27 | 0.0000 | 0.0000 | 0.0000 |
| 30 | 58.17 | 58.53 | 0.1392 | 0.2908 | 0.0797 |
| 40 | 58.00 | 58.84 | 0.2437 | 0.4421 | 0.1211 |
| 50 | 57.75 | 59.29 | 0.3580 | 0.5865 | 0.1606 |
| 75 | 56.65 | 60.92 | 0.6599 | 0.9182 | 0.2515 |
| 100 | 54.90 | 63.21 | 0.9649 | 1.2091 | 0.3312 |
| 125 | 52.50 | 66.10 | 1.2622 | 1.4586 | 0.3995 |
| 150 | 49.47 | 69.47 | 1.5474 | 1.6703 | 0.4575 |
| 200 | 41.64 | 77.42 | 2.0759 | 2.0010 | 0.5481 |
| 250 | 31.66 | 86.58 | 2.5492 | 2.2373 | 0.6128 |
| 300 | 19.75 | 96.61 | 2.9730 | 2.4068 | 0.6592 |
| 350 | 6.10 | 107.25 | 3.3537 | 2.5296 | 0.6929 |
| 400 | −9.10 | 118.36 | 3.6977 | 2.6201 | 0.7177 |
| 450 | −25.71 | 129.80 | 4.0104 | 2.6881 | 0.7363 |
| 500 | −43.62 | 141.50 | 4.2964 | 2.7400 | 0.7505 |
| 600 | −82.88 | 165.45 | 4.8029 | 2.8123 | 0.7703 |
| 700 | −126.20 | 189.89 | 5.2401 | 2.8587 | 0.7830 |
| 800 | −173.04 | 214.67 | 5.6240 | 2.8901 | 0.7916 |
| 900 | −223.00 | 239.68 | 5.9658 | 2.9122 | 0.7977 |
| 1000 | −275.76 | 264.85 | 6.2735 | 2.9283 | 0.8021 |

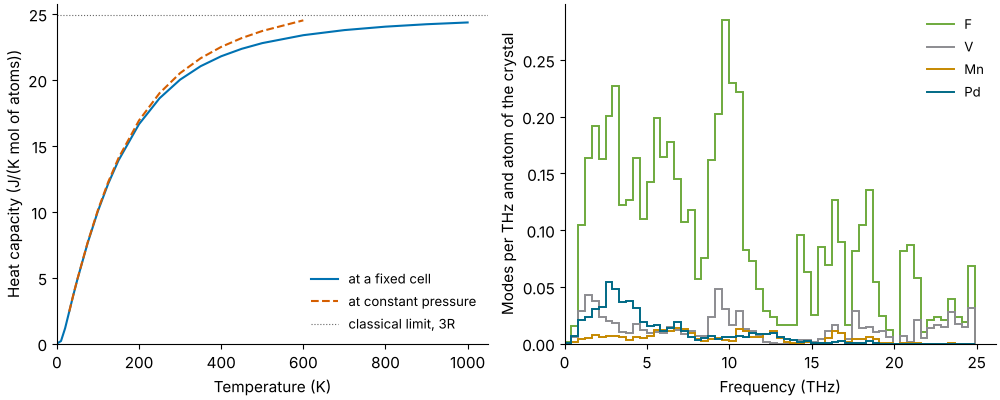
The lattice's heat capacity in S401 (left), and the density of the phonons from which it comes, divided among the elements by their shares of each mode's kinetic energy (right). The curve at constant pressure ends before the strain from warming passes 1.7% in the mean or 3% in one direction.

#### Stiffness

The cell was strained by ±0.6% in each of the six Voigt directions, with shears as engineering strains, and its atoms were relaxed each time. x, y and z are the Cartesian axes in which the conventional cell's unit vectors are a = (1.000, 0.000, 0.001), b = (0.014, 1.000, 0.001), c = (0.074, 0.020, 0.997). Stresses are in GPa, and positive in tension.

| Strain | xx | yy | zz | yz | xz | xy | Energy (meV/atom) | Largest shift (Å) |
| --- | --- | --- | --- | --- | --- | --- | --- | --- |
| +xx | 0.250 | 0.108 | 0.048 | −0.024 | 0.036 | −0.043 | 0.064 | 0.026 |
| −xx | −0.270 | −0.113 | −0.052 | 0.024 | −0.037 | 0.042 | 0.068 | 0.025 |
| +yy | 0.109 | 0.299 | 0.036 | −0.021 | 0.022 | 0.025 | 0.077 | 0.018 |
| −yy | −0.113 | −0.307 | −0.040 | 0.021 | −0.024 | −0.029 | 0.078 | 0.017 |
| +zz | 0.045 | 0.035 | 0.399 | −0.020 | 0.000 | −0.004 | 0.103 | 0.034 |
| −zz | −0.056 | −0.044 | −0.432 | 0.021 | 0.005 | 0.004 | 0.109 | 0.034 |
| +yz | −0.024 | −0.021 | −0.024 | 0.041 | −0.019 | 0.038 | 0.012 | 0.018 |
| −yz | 0.022 | 0.019 | 0.019 | −0.039 | 0.018 | −0.035 | 0.011 | 0.019 |
| +xz | 0.035 | 0.023 | −0.005 | −0.018 | 0.050 | −0.019 | 0.013 | 0.023 |
| −xz | −0.037 | −0.024 | 0.000 | 0.018 | −0.050 | 0.018 | 0.014 | 0.022 |
| +xy | −0.043 | 0.026 | −0.005 | 0.036 | −0.019 | 0.203 | 0.052 | 0.027 |
| −xy | 0.043 | −0.028 | 0.004 | −0.036 | 0.018 | −0.204 | 0.052 | 0.029 |

Each column of the stiffness is the difference between two such stresses over 0.012. So C₁₁ = (0.250 − (−0.270))/0.012 = 43.4 GPa. Making the matrix symmetric and giving it the relaxed structure's symmetry changes no entry by more than 0.2 GPa.

| C (GPa) | xx | yy | zz | yz | xz | xy |
| --- | --- | --- | --- | --- | --- | --- |
| xx | 43.4 | 18.5 | 8.4 | −3.9 | 6.1 | −7.2 |
| yy | 18.5 | 50.5 | 6.4 | −3.4 | 3.9 | 4.5 |
| zz | 8.4 | 6.4 | 69.3 | −3.5 | −0.4 | −0.7 |
| yz | −3.9 | −3.4 | −3.5 | 6.7 | −3.0 | 6.0 |
| xz | 6.1 | 3.9 | −0.4 | −3.0 | 8.4 | −3.1 |
| xy | −7.2 | 4.5 | −0.7 | 6.0 | −3.1 | 33.9 |

Its least eigenvalue is 3.8 GPa, so it resists every strain. Its inverse is the compliance S, and one over the sum of S's upper left nine entries is the static bulk modulus under even pressure, 22.7 GPa.

#### Grüneisen parameters

The force constants were calculated again in each of the twelve strained cells. A mode with eigenvector e and angular frequency ω then has γᵢ = −⟨e|∂D/∂εᵢ|e⟩/(2ω²) = −∂ln ω/∂εᵢ, where D is the dynamical matrix, and its volume parameter is the mean of γ along x, y and z. The optical modes at Γ are these. Modes within 0.005 THz share their mean. No separate long-range electric term is added to the phonons, so the splitting of longitudinal from transverse optical modes is missing at Γ and rough near it.

| Mode | THz | Mostly | γ xx | γ yy | γ zz | γ volume |
| --- | --- | --- | --- | --- | --- | --- |
| 4 | 0.73 | F 45% | 2.39 | 1.84 | 0.76 | 1.66 |
| 5 | 0.97 | F 44% | 1.05 | 0.58 | 3.67 | 1.76 |
| 6 | 1.14 | F 67% | 2.28 | 1.23 | −2.15 | 0.46 |
| 7 | 1.52 | F 72% | 2.75 | 1.83 | 1.95 | 2.18 |
| 8 | 1.83 | F 73% | 1.75 | 1.60 | 1.66 | 1.67 |
| 9 | 1.87 | F 67% | 1.69 | 0.31 | 0.65 | 0.88 |
| 10 | 1.94 | F 79% | 2.20 | 2.20 | 2.30 | 2.23 |
| 11 | 2.32 | F 66% | 2.05 | 1.03 | 2.74 | 1.94 |
| 12 | 2.40 | F 90% | 2.30 | 1.57 | 2.64 | 2.17 |
| 13 | 2.63 | F 89% | 1.23 | 1.55 | 3.98 | 2.25 |
| 14 | 2.85 | F 69% | 1.40 | 0.06 | 3.93 | 1.80 |
| 15 | 3.06 | F 92% | 3.67 | 0.78 | 3.17 | 2.54 |
| 16 | 3.11 | F 84% | 1.77 | 1.31 | 2.23 | 1.77 |
| 17 | 3.24 | F 63% | 1.67 | 0.71 | 2.46 | 1.61 |
| 18 | 3.32 | F 86% | 1.27 | 1.54 | 4.49 | 2.43 |
| 19 | 3.65 | F 86% | 1.08 | 0.76 | 0.45 | 0.76 |
| 20 | 3.78 | F 79% | 1.09 | 2.91 | 0.47 | 1.49 |
| 21 | 3.90 | F 91% | 2.34 | 1.71 | 0.94 | 1.66 |
| 22 | 4.17 | F 85% | 1.66 | 1.41 | 2.17 | 1.75 |
| 23 | 4.54 | F 82% | 0.64 | 0.89 | 1.58 | 1.03 |
| 24 | 4.70 | F 69% | 0.03 | 0.03 | 1.22 | 0.43 |
| 25 | 5.09 | F 93% | 1.89 | 0.68 | 1.83 | 1.47 |
| 26 | 5.16 | F 69% | 0.35 | 0.01 | 0.69 | 0.35 |
| 27 | 5.35 | F 88% | 0.20 | 0.50 | 0.51 | 0.40 |
| 28 | 5.55 | F 92% | 1.03 | 1.32 | 0.39 | 0.92 |
| 29 | 5.74 | F 80% | 0.86 | 0.64 | 1.44 | 0.98 |
| 30 | 5.77 | F 81% | 0.68 | 0.43 | 1.10 | 0.74 |
| 31 | 5.88 | F 87% | 0.70 | 0.64 | 1.05 | 0.80 |
| 32 | 6.16 | F 88% | 0.44 | 0.87 | 0.74 | 0.68 |
| 33 | 6.37 | F 90% | 0.61 | 0.74 | 0.78 | 0.71 |
| 34 | 6.63 | F 81% | 0.58 | 0.73 | 1.92 | 1.08 |
| 35 | 6.86 | F 67% | 0.51 | 0.85 | 0.16 | 0.51 |
| 36 | 7.49 | F 64% | 0.52 | 0.74 | 0.47 | 0.58 |
| 37 | 7.56 | F 94% | 2.28 | 1.85 | 0.49 | 1.54 |
| 38 | 7.73 | F 77% | 0.93 | 0.17 | −0.12 | 0.33 |
| 39 | 7.78 | F 73% | 0.66 | 0.21 | −0.09 | 0.26 |
| 40 | 7.90 | F 76% | 0.88 | 0.50 | 0.55 | 0.64 |
| 41 | 8.14 | F 75% | 0.60 | 0.49 | 0.57 | 0.55 |
| 42 | 8.56 | F 74% | 0.47 | 0.36 | 0.24 | 0.36 |
| 43 | 8.97 | F 90% | 0.02 | 0.21 | 0.46 | 0.23 |
| 44 | 9.11 | F 81% | 0.24 | 0.10 | 0.29 | 0.21 |
| 45 | 9.29 | F 74% | −0.01 | 0.23 | 0.08 | 0.10 |
| 46 | 9.43 | F 73% | −0.01 | 0.14 | 0.24 | 0.12 |
| 47 | 9.62 | F 97% | 0.68 | 1.09 | −0.08 | 0.56 |
| 48 | 9.69 | F 92% | 0.51 | 0.83 | 0.25 | 0.53 |
| 49 | 9.72 | F 79% | 0.24 | 0.26 | 0.23 | 0.24 |
| 50 | 9.86 | F 92% | 0.13 | 0.23 | 0.99 | 0.45 |
| 51 | 10.08 | F 96% | 0.60 | 0.70 | 0.66 | 0.65 |
| 52 | 10.17 | F 97% | 0.59 | 0.26 | 0.42 | 0.43 |
| 53 | 10.33 | F 72% | 0.28 | −0.06 | 1.39 | 0.53 |
| 54 | 10.49 | F 96% | 0.46 | 0.24 | 0.48 | 0.39 |
| 55 | 10.54 | F 100% | 0.21 | 0.24 | 0.02 | 0.15 |
| 56 | 10.63 | F 55% | 0.22 | 0.15 | 1.90 | 0.75 |
| 57 | 11.30 | F 68% | 0.81 | 0.29 | 0.09 | 0.40 |
| 58 | 11.52 | F 97% | 1.27 | 2.15 | −2.46 | 0.32 |
| 59 | 11.95 | F 68% | 0.59 | 1.36 | −0.11 | 0.61 |
| 60 | 12.26 | F 45% | 1.19 | 1.52 | −0.20 | 0.84 |
| 61 | 12.76 | F 51% | 1.42 | 1.18 | −0.15 | 0.81 |
| 62 | 14.20 | F 96% | 0.19 | 0.10 | 1.26 | 0.52 |
| 63 | 15.25 | F 91% | 0.27 | 0.23 | 0.92 | 0.47 |
| 64 | 15.69 | F 99% | 0.27 | 0.45 | 0.13 | 0.28 |
| 65 | 16.52 | F 79% | 0.30 | 0.79 | −0.18 | 0.30 |
| 66 | 16.60 | F 80% | 0.37 | 0.31 | 0.11 | 0.26 |
| 67 | 16.72 | F 83% | 0.33 | 0.68 | −0.18 | 0.27 |
| 68 | 16.99 | F 79% | 0.25 | 0.66 | −0.03 | 0.29 |
| 69 | 17.30 | F 67% | 0.42 | 0.37 | 0.16 | 0.31 |
| 70 | 17.37 | F 81% | 0.35 | 0.30 | 0.13 | 0.26 |
| 71 | 17.60 | F 63% | 0.35 | 0.75 | 0.10 | 0.40 |
| 72 | 17.98 | F 95% | 0.14 | 0.11 | 0.13 | 0.13 |
| 73 | 18.56 | F 84% | 0.22 | 0.37 | 0.25 | 0.28 |
| 74 | 18.80 | F 95% | 0.21 | 0.38 | 0.17 | 0.26 |
| 75 | 20.46 | F 88% | 0.13 | −0.02 | 0.05 | 0.05 |
| 76 | 20.88 | F 97% | 0.10 | 0.02 | 0.04 | 0.05 |
| 77 | 21.36 | F 77% | 0.12 | 0.04 | −0.18 | −0.01 |
| 78 | 22.18 | F 61% | 0.20 | −0.07 | −0.08 | 0.02 |
| 79 | 22.59 | F 58% | −0.12 | 0.06 | −0.01 | −0.02 |
| 80 | 23.15 | F 57% | 0.18 | −0.01 | 0.14 | 0.10 |
| 81 | 24.86 | F 72% | 0.15 | 0.05 | 0.26 | 0.15 |

Over the whole mesh, with the branches numbered by frequency at each wave vector:

| Branch | Range (THz) | Mean γ | Its standard deviation | Heat capacity at 300 K (k) | Mostly |
| --- | --- | --- | --- | --- | --- |
| 1 | 0.23 to 1.25 | 1.79 | 0.72 | 0.998 | F 67% |
| 2 | 0.34 to 1.54 | 1.63 | 0.59 | 0.997 | F 68% |
| 3 | 0.44 to 1.66 | 1.68 | 0.60 | 0.996 | F 68% |
| 4 | 0.75 to 1.75 | 1.74 | 0.55 | 0.995 | F 67% |
| 5 | 0.94 to 1.85 | 1.92 | 0.51 | 0.994 | F 68% |
| 6 | 1.20 to 2.01 | 2.06 | 0.52 | 0.993 | F 70% |
| 7 | 1.52 to 2.11 | 2.07 | 0.43 | 0.992 | F 73% |
| 8 | 1.62 to 2.27 | 1.92 | 0.41 | 0.991 | F 73% |
| 9 | 1.80 to 2.45 | 1.93 | 0.51 | 0.990 | F 72% |
| 10 | 1.94 to 2.59 | 1.80 | 0.48 | 0.988 | F 71% |
| 11 | 2.13 to 2.71 | 1.59 | 0.37 | 0.987 | F 68% |
| 12 | 2.41 to 2.83 | 1.57 | 0.39 | 0.985 | F 70% |
| 13 | 2.62 to 2.97 | 1.70 | 0.39 | 0.984 | F 74% |
| 14 | 2.71 to 3.07 | 1.83 | 0.35 | 0.982 | F 75% |
| 15 | 2.95 to 3.18 | 1.75 | 0.42 | 0.980 | F 74% |
| 16 | 3.04 to 3.32 | 1.98 | 0.39 | 0.979 | F 78% |
| 17 | 3.13 to 3.52 | 1.67 | 0.51 | 0.977 | F 72% |
| 18 | 3.29 to 3.68 | 1.36 | 0.53 | 0.975 | F 73% |
| 19 | 3.45 to 3.96 | 0.84 | 0.29 | 0.972 | F 68% |
| 20 | 3.74 to 4.05 | 0.93 | 0.25 | 0.968 | F 72% |
| 21 | 3.88 to 4.27 | 0.84 | 0.26 | 0.965 | F 73% |
| 22 | 4.12 to 4.40 | 0.96 | 0.31 | 0.962 | F 75% |
| 23 | 4.30 to 4.57 | 0.97 | 0.21 | 0.959 | F 78% |
| 24 | 4.45 to 4.97 | 0.71 | 0.18 | 0.955 | F 74% |
| 25 | 4.71 to 5.15 | 0.91 | 0.22 | 0.950 | F 77% |
| 26 | 4.93 to 5.30 | 0.61 | 0.18 | 0.945 | F 82% |
| 27 | 5.19 to 5.56 | 0.71 | 0.17 | 0.941 | F 83% |
| 28 | 5.36 to 5.68 | 0.64 | 0.17 | 0.937 | F 84% |
| 29 | 5.50 to 5.80 | 0.66 | 0.19 | 0.934 | F 84% |
| 30 | 5.68 to 5.95 | 0.65 | 0.13 | 0.931 | F 84% |
| 31 | 5.82 to 6.17 | 0.67 | 0.13 | 0.927 | F 83% |
| 32 | 6.10 to 6.38 | 0.67 | 0.11 | 0.922 | F 85% |
| 33 | 6.25 to 6.53 | 0.68 | 0.14 | 0.917 | F 82% |
| 34 | 6.41 to 6.75 | 0.79 | 0.14 | 0.913 | F 79% |
| 35 | 6.50 to 7.03 | 0.81 | 0.13 | 0.909 | F 75% |
| 36 | 6.69 to 7.43 | 0.81 | 0.16 | 0.903 | F 78% |
| 37 | 6.91 to 7.59 | 0.73 | 0.16 | 0.898 | F 78% |
| 38 | 7.21 to 7.77 | 0.57 | 0.12 | 0.891 | F 75% |
| 39 | 7.45 to 7.88 | 0.61 | 0.09 | 0.884 | F 83% |
| 40 | 7.80 to 8.09 | 0.66 | 0.10 | 0.877 | F 82% |
| 41 | 7.94 to 8.93 | 0.74 | 0.30 | 0.857 | F 83% |
| 42 | 8.36 to 9.09 | 0.58 | 0.16 | 0.852 | F 81% |
| 43 | 8.42 to 9.19 | 0.41 | 0.19 | 0.845 | F 84% |
| 44 | 8.97 to 9.30 | 0.25 | 0.09 | 0.840 | F 80% |
| 45 | 9.15 to 9.45 | 0.27 | 0.11 | 0.834 | F 77% |
| 46 | 9.30 to 9.61 | 0.30 | 0.14 | 0.830 | F 77% |
| 47 | 9.36 to 9.79 | 0.40 | 0.10 | 0.825 | F 82% |
| 48 | 9.52 to 9.83 | 0.42 | 0.09 | 0.821 | F 86% |
| 49 | 9.69 to 9.99 | 0.46 | 0.09 | 0.818 | F 89% |
| 50 | 9.79 to 10.13 | 0.46 | 0.07 | 0.814 | F 91% |
| 51 | 9.91 to 10.19 | 0.51 | 0.12 | 0.810 | F 91% |
| 52 | 10.06 to 10.33 | 0.40 | 0.14 | 0.806 | F 92% |
| 53 | 10.23 to 10.47 | 0.50 | 0.09 | 0.800 | F 86% |
| 54 | 10.41 to 10.53 | 0.30 | 0.13 | 0.796 | F 91% |
| 55 | 10.47 to 10.68 | 0.38 | 0.18 | 0.793 | F 86% |
| 56 | 10.57 to 10.88 | 0.71 | 0.08 | 0.786 | F 65% |
| 57 | 10.78 to 11.53 | 0.56 | 0.19 | 0.773 | F 74% |
| 58 | 10.91 to 12.18 | 0.61 | 0.14 | 0.764 | F 74% |
| 59 | 11.07 to 12.97 | 0.65 | 0.13 | 0.748 | F 68% |
| 60 | 11.22 to 13.09 | 0.77 | 0.12 | 0.732 | F 57% |
| 61 | 12.66 to 14.45 | 0.46 | 0.12 | 0.683 | F 78% |
| 62 | 14.21 to 14.60 | 0.54 | 0.04 | 0.654 | F 95% |
| 63 | 14.64 to 15.49 | 0.52 | 0.12 | 0.636 | F 90% |
| 64 | 15.67 to 15.78 | 0.30 | 0.03 | 0.605 | F 94% |
| 65 | 15.90 to 16.50 | 0.33 | 0.05 | 0.593 | F 82% |
| 66 | 16.02 to 16.65 | 0.30 | 0.06 | 0.583 | F 82% |
| 67 | 16.30 to 16.93 | 0.29 | 0.06 | 0.574 | F 79% |
| 68 | 16.47 to 17.15 | 0.25 | 0.05 | 0.567 | F 82% |
| 69 | 17.22 to 17.77 | 0.33 | 0.08 | 0.538 | F 68% |
| 70 | 17.43 to 17.98 | 0.15 | 0.13 | 0.529 | F 83% |
| 71 | 17.67 to 18.38 | 0.24 | 0.04 | 0.515 | F 87% |
| 72 | 17.98 to 18.70 | 0.23 | 0.04 | 0.509 | F 86% |
| 73 | 18.26 to 19.03 | 0.30 | 0.03 | 0.499 | F 82% |
| 74 | 18.64 to 19.84 | 0.22 | 0.03 | 0.480 | F 72% |
| 75 | 20.47 to 20.66 | 0.09 | 0.01 | 0.434 | F 92% |
| 76 | 20.88 to 20.93 | 0.06 | 0.01 | 0.424 | F 98% |
| 77 | 21.31 to 21.70 | 0.00 | 0.01 | 0.407 | F 73% |
| 78 | 21.95 to 23.00 | 0.00 | 0.02 | 0.375 | F 60% |
| 79 | 22.59 to 23.93 | 0.07 | 0.04 | 0.348 | F 59% |
| 80 | 23.17 to 24.69 | 0.11 | 0.01 | 0.330 | F 57% |
| 81 | 24.58 to 24.91 | 0.15 | 0.01 | 0.310 | F 70% |

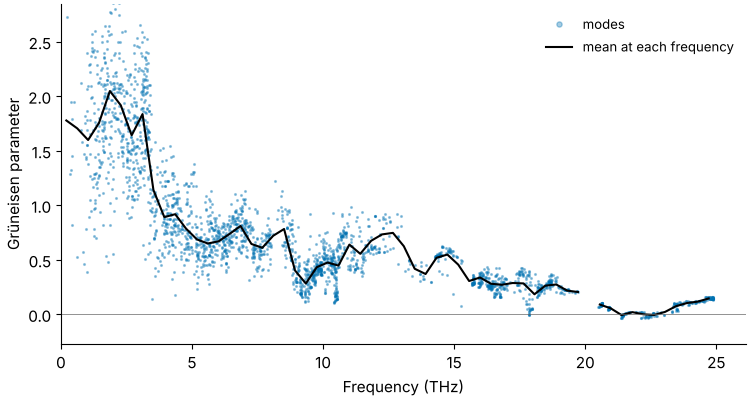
The volume Grüneisen parameters of 2,500 modes of S401 picked at random from the mesh, of which 13 lie outside the plot. A positive one softens as the crystal swells. Modes with a negative one hold 0.8% of the heat capacity at 300 K.

#### Expansion to first order

Warming at a fixed cell builds up a thermal pressure, positive in compression, whose slope with temperature is Σ c·γᵢ/V over the modes, where c is a mode's heat capacity. Letting the cell yield turns that into α = S·Σ c·γ/V. At 300 K, Cv = 2.4068 k per atom and V = 13.542 Å³ per atom, so Cv/V = 2.4538 MPa/K.

| Direction | γ, weighted by heat capacity | Thermal pressure's slope (MPa/K) | α (10⁻⁶/K) |
| --- | --- | --- | --- |
| xx | 0.956 | 2.347 | 45.65 |
| yy | 0.734 | 1.801 | 16.37 |
| zz | 0.964 | 2.365 | 28.47 |
| yz | −0.041 | −0.101 | 25.85 |
| xz | 0.086 | 0.211 | −1.17 |
| xy | 0.084 | 0.205 | 9.42 |

The first three add up to a volume coefficient of 90.5×10⁻⁶/K, and the shears are engineering strains. The tensor's principal values are 7.7, 36.3, 46.5×10⁻⁶/K. Zero-point motion alone swells the static cell by 1.31% in volume. The heat capacity at constant pressure adds T·V·α·C·α, which is 0.0597 k per atom at 300 K.

| T (K) | γ = αBV/Cv | α along a (10⁻⁶/K) | along b | along c | α volume | Volume over the static one (%) | Cp (J/(K mol of atoms)) |
| --- | --- | --- | --- | --- | --- | --- | --- |
| 30 | 1.680 | 13.88 | 2.19 | 6.83 | 21.96 | 1.333 | 2.422 |
| 40 | 1.575 | 18.83 | 2.94 | 10.54 | 31.29 | 1.360 | 3.685 |
| 50 | 1.478 | 22.61 | 3.73 | 13.63 | 38.94 | 1.395 | 4.893 |
| 75 | 1.287 | 29.22 | 5.81 | 18.96 | 53.09 | 1.511 | 7.680 |
| 100 | 1.158 | 33.68 | 7.84 | 22.19 | 62.92 | 1.657 | 10.137 |
| 125 | 1.070 | 36.89 | 9.69 | 24.29 | 70.13 | 1.824 | 12.256 |
| 150 | 1.007 | 39.26 | 11.28 | 25.71 | 75.56 | 2.006 | 14.065 |
| 200 | 0.923 | 42.44 | 13.73 | 27.45 | 82.95 | 2.404 | 16.919 |
| 250 | 0.871 | 44.39 | 15.39 | 28.43 | 87.52 | 2.831 | 18.991 |
| 300 | 0.837 | 45.64 | 16.52 | 29.02 | 90.48 | 3.276 | 20.507 |
| 350 | 0.814 | 46.49 | 17.30 | 29.40 | 92.49 | 3.734 | 21.636 |
| 400 | 0.797 | 47.09 | 17.86 | 29.66 | 93.89 | 4.200 | 22.495 |
| 450 | 0.786 | 47.53 | 18.27 | 29.85 | 94.91 | 4.672 | 23.165 |
| 500 | 0.777 | 47.85 | 18.57 | 29.98 | 95.67 | 5.149 | 23.701 |
| 600 | 0.765 | 48.30 | 18.98 | 30.17 | 96.70 | 6.111 | 24.509 |

Under 30 K the mesh is too coarse for the few modes that count. By 700 K the strain from warming has passed 1.7% in the mean or 3% in one direction, and a theory of first order gives no value.

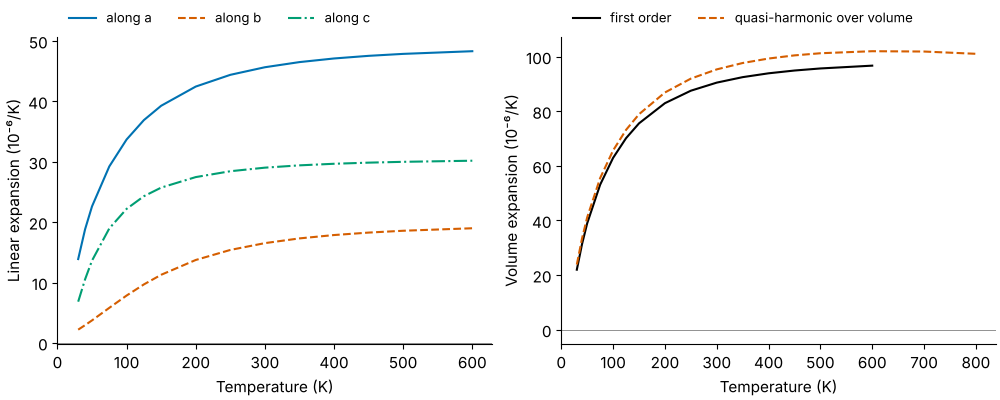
The coefficients of thermal expansion of S401, along the conventional cell's axes to first order (left) and of its volume (right). The first-order curves end before the strain from warming passes 1.7% in the mean or 3% in one direction. The quasi-harmonic curve ends where its least free energy leaves the volumes in the fit, or at 1,000 K.

#### The quasi-harmonic approximation over volume

At each of these volumes the cell's shape and the atoms were relaxed in the static potential, and the phonons were calculated again. Energies are in meV per atom, the static one being measured from the static minimum.

| Change (%) | Volume (Å³/atom) | Static energy | Static pressure (GPa) | Lowest mode (THz) | Mean (THz) | Phonons' free energy at 0 K | 300 K | 600 K | 900 K | In the fit |
| --- | --- | --- | --- | --- | --- | --- | --- | --- | --- | --- |
| −3.5 | 13.068 | 1.28 | 0.904 | 0.23 | 9.544 | 59.21 | 22.03 | −78.65 | −216.75 | yes |
| −2.0 | 13.271 | 0.40 | 0.487 | 0.23 | 9.478 | 58.80 | 21.03 | −80.49 | −219.47 | yes |
| −1.0 | 13.406 | 0.10 | 0.234 | 0.23 | 9.435 | 58.53 | 20.38 | −81.70 | −221.26 | yes |
| 0.0 | 13.542 | 0.00 | 0.000 | 0.23 | 9.394 | 58.27 | 19.75 | −82.88 | −223.00 | yes |
| 1.0 | 13.677 | 0.09 | −0.218 | 0.22 | 9.354 | 58.03 | 19.12 | −84.06 | −224.75 | yes |
| 2.0 | 13.813 | 0.36 | −0.419 | 0.22 | 9.315 | 57.78 | 18.48 | −85.25 | −226.51 | yes |
| 3.5 | 14.016 | 1.07 | −0.695 | 0.20 | 9.258 | 57.43 | 17.54 | −87.03 | −229.14 | yes |
| 5.0 | 14.219 | 2.10 | −0.933 | 0.19 | 9.213 | 57.15 | 16.81 | −88.39 | −231.17 | yes |
| 7.0 | 14.490 | 3.93 | −1.221 | 0.19 | 9.149 | 56.75 | 15.72 | −90.44 | −234.19 | yes |
| 9.5 | 14.828 | 6.84 | −1.523 | 0.17 | 9.075 | 56.30 | 14.47 | −92.81 | −237.71 | yes |

The static energy is fitted by a third-order Birch–Murnaghan curve, which gives the calculated pressures within 0.01 GPa, and the phonons' free energy by a parabola, which misses it at 300 K by at most 0.077 meV per atom. Their sum F is least at the equilibrium volume. There B = V·∂²F/∂V², α = (∂s/∂V)/B with s the entropy, and Cp = Cv + T·V·B·α².

| T (K) | Volume (Å³/atom) | B (GPa) | α volume (10⁻⁶/K) | The same to first order | Cp (J/(K mol of atoms)) |
| --- | --- | --- | --- | --- | --- |
| 0 | 13.7206 | 21.8 | 0.0 | 0.0 | 0.000 |
| 50 | 13.7334 | 21.7 | 41.1 | 38.9 | 4.984 |
| 75 | 13.7501 | 21.5 | 55.5 | 53.1 | 7.774 |
| 100 | 13.7708 | 21.4 | 65.6 | 62.9 | 10.232 |
| 125 | 13.7950 | 21.2 | 73.2 | 70.1 | 12.350 |
| 150 | 13.8210 | 21.1 | 78.9 | 75.6 | 14.156 |
| 200 | 13.8786 | 20.7 | 86.9 | 82.9 | 16.999 |
| 250 | 13.9411 | 20.4 | 91.9 | 87.5 | 19.056 |
| 300 | 14.0067 | 20.0 | 95.3 | 90.5 | 20.556 |
| 350 | 14.0745 | 19.7 | 97.7 | 92.5 | 21.666 |
| 400 | 14.1440 | 19.4 | 99.3 | 93.9 | 22.506 |
| 450 | 14.2149 | 19.1 | 100.5 | 94.9 | 23.155 |
| 500 | 14.2866 | 18.8 | 101.2 | 95.7 | 23.668 |
| 600 | 14.4327 | 18.2 | 102.0 | 96.7 | 24.421 |
| 700 | 14.5806 | 17.8 | 101.9 | none | 24.945 |
| 800 | 14.7293 | 17.4 | 101.0 | none | 25.326 |

By 900 K the least free energy has left the volumes in the fit, and no value is given.

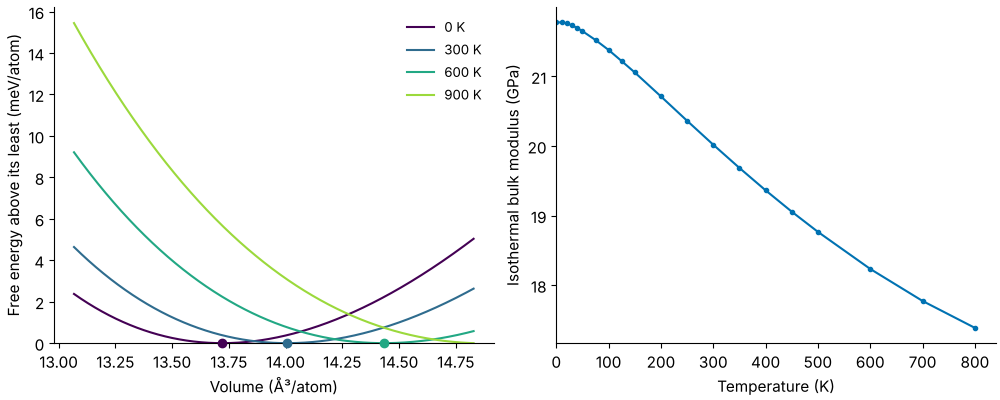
The fitted quasi-harmonic free energy of S401 against volume, each curve measured from its own lowest value, with a dot on each minimum that lies inside the range (left). The bulk modulus is the curvature at the minimum (right).

#### Error bars

The first-order calculation was repeated with a supercell of 1269 atoms, a mesh of 8×8×4 and strains of ±1.0%. Its lowest mode is 0.16 THz. At 300 K the two runs give the following.

| Run | α along a (10⁻⁶/K) | along b | along c | α volume | γ = αBV/Cv | Static B (GPa) | Cp (J/(K mol of atoms)) | Entropy (J/(K mol of atoms)) |
| --- | --- | --- | --- | --- | --- | --- | --- | --- |
| Main | 45.64 | 16.52 | 29.02 | 90.48 | 0.84 | 22.69 | 20.51 | 24.72 |
| Repeated | 46.73 | 16.68 | 28.93 | 91.67 | 0.85 | 22.66 | 20.52 | 24.73 |

The fit over volume was repeated without an outer volume.

| Fit | B (GPa) | α volume (10⁻⁶/K) |
| --- | --- | --- |
| All volumes | 20.02 | 95.33 |
| Without the smallest | 20.13 | 95.05 |
| Without the largest | 20.02 | 95.27 |

| Value | Source | Arithmetic | Change |
| --- | --- | --- | --- |
| Volume expansion, first order (10⁻⁶/K) | supercell, mesh and strain | 91.67 − 90.48 | 1.19 |
| Volume expansion, first order (10⁻⁶/K) | the two theories | 95.33 − 90.48 | 4.85 |
| Volume expansion, quasi-harmonic over volume (10⁻⁶/K) | the two theories | 90.48 − 95.33 | −4.85 |
| Volume expansion, quasi-harmonic over volume (10⁻⁶/K) | the fit's range | 95.05 − 95.33 | −0.28 |
| Grüneisen parameter, αBV/Cv | supercell, mesh and strain | 0.85 − 0.84 | 0.01 |
| Grüneisen parameter, αBV/Cv | the two theories | 4.85 × 0.0092, which is BV/Cv in 10⁶ K | 0.04 |
| Cp (J/(K mol of atoms)) | supercell, mesh and strain | 20.52 − 20.51 | 0.01 |
| Cp (J/(K mol of atoms)) | the expansion's bar | 2 × 4.99/90.48 × 0.50, which is Cp − Cv | 0.06 |
| Vibrational entropy (J/(K mol of atoms)) | supercell, mesh and strain | 24.73 − 24.72 | 0.01 |
| Static bulk modulus (GPa) | supercell, mesh and strain | 22.66 − 22.69 | −0.03 |
| Bulk modulus, quasi-harmonic over volume (GPa) | the fit's range | 20.13 − 20.02 | 0.11 |

A value's bar is the root of the sum of the squares of its changes, and at least one in the last place that is printed.

### The polymorph's values

| At 300 K | Value | Error bar | The bar covers |
| --- | --- | --- | --- |
| Volume expansion, first order (10⁻⁶/K) | 90.5 | ±5.0 | supercell, mesh and strain; the two theories |
| Volume expansion, quasi-harmonic over volume (10⁻⁶/K) | 95.3 | ±4.9 | the two theories; the fit's range |
| Grüneisen parameter, αBV/Cv | 0.84 | ±0.04 | supercell, mesh and strain; the two theories |
| Cp (J/(K mol of atoms)) | 20.51 | ±0.06 | supercell, mesh and strain; the expansion's bar |
| Vibrational entropy (J/(K mol of atoms)) | 24.72 | ±0.01 | supercell, mesh and strain |
| Static bulk modulus (GPa) | 22.7 | ±0.1 | supercell, mesh and strain |
| Bulk modulus, quasi-harmonic over volume (GPa) | 20.0 | ±0.1 | the fit's range |
| Cp (J/(g K)) | 0.676 | ±0.002 | supercell, mesh and strain; the expansion's bar |
| Debye temperature of the hot limit, from the mean square frequency (K) | 704 | not calculated | nothing |

The linear expansion of S401 at 300 K, to first order and in 10⁻⁶/K, is:

| Run | Along a | Along b | Along c | Least principal value | Middle | Greatest |
| --- | --- | --- | --- | --- | --- | --- |
| Main | 45.6 | 16.5 | 29.0 | 7.7 | 36.3 | 46.5 |
| Repeated with other settings | 46.7 | 16.7 | 28.9 | 6.4 | 37.8 | 47.5 |

As a test, six supercells were drawn from the harmonic phonons' own distribution of displacements, with zero-point motion. This is the rms force that the harmonic constants miss in them, as a share of the whole, at the first of 100, 300 and 600 K where it passes 40%. The test's supercell is smaller than the phonons', and has harmonic constants of its own. A large share need not shift an element's mean frequency much.

| T (K) | All atoms of S401 | F | V | Mn | Pd |
| --- | --- | --- | --- | --- | --- |
| 300 | 37% | 41% | 32% | 29% | 28% |
| 600 | 51% | 57% | 43% | 41% | 35% |

No bar covers anharmonicity beyond the quasi-harmonic level or the functional's error. The potential has no spins, so magnetic order, its heat capacity and its coupling to the lattice are left out. In S401 51% of the rms force at 600 K isn't harmonic, so its values at that temperature and above are rough. For F in S401 41% of the rms force isn't harmonic at 300 K, so that element's motion is rough from there. No separate long-range electric term is added to the phonons, so the splitting of longitudinal from transverse optical modes is missing at Γ and rough near it. Values above room temperature assume that the phase survives. The electrons' heat capacity is left out.

## Thermal conductivity of the lattice of polymorph S401

The phonons here are calculated in the learned interatomic potential that was used for the structure search.

Phonons carry heat in two ways. Each mode travels as a particle until it is scattered, which gives κ = Σ c·v·v·τ/V from its heat capacity c, group velocity v and lifetime τ. Where branches lie closer together than their widths, heat also passes between them like a wave. That second part, the coherence, comes from the terms of the Green–Kubo formula that join two different branches at one wave vector, each weighted by a Lorentzian of their difference in frequency with the sum of their widths. It is negligible in simple crystals, but its share grows with temperature, and it can dominate in large or soft cells. Both need the modes' widths, and so the cubic part of the energy.

### Polymorph S401

The structure (27 atoms in the primitive cell) is at rest in the potential, and its harmonic constants come from a supercell of 2619 atoms.

#### How anharmonic it is

Six supercells were drawn at each temperature from the harmonic phonons' own distribution of displacements, with zero-point motion and without modes under 0.3 THz. The measure is the rms of the force that the harmonic constants miss, over the rms of the whole force. The test's supercell is smaller than the phonons', and has harmonic constants of its own. Perturbation theory is taken here to be rough where that passes 0.4.

| T (K) | All atoms | F | V | Mn | Pd |
| --- | --- | --- | --- | --- | --- |
| 100 | 0.239 | 0.251 | 0.224 | 0.242 | 0.210 |
| 300 | 0.371 | 0.413 | 0.323 | 0.289 | 0.279 |
| 600 | 0.509 | 0.567 | 0.429 | 0.415 | 0.354 |

#### Third-order force constants

Each atom of the primitive cell was moved by ±0.03 Å along each axis, together with each atom within 5.15 Å of it, in a supercell of 216 atoms. That took 41,292 supercells. From the force F on a third atom, Φ = −[F(+,+) − F(+,−) − F(−,+) + F(−,−)]/(4h²), where h is the step. The constants were kept for the 23,175 ordered sets of three atoms, the first in the primitive cell, that all lie within that range of one another. They should not depend on the order of the three, and averaging over the orders changed them by 0.41%. They should also sum to zero over any one atom, since moving the whole crystal costs nothing. The cut-off breaks that rule slightly, and restoring it changed them by 1.32%.

#### Widths

A mode decays into two others, or merges with one, at a rate given by the golden rule, and its width is that rate over 2π. The sum runs over a mesh of 216 wave vectors, of which 109 are distinct, with tetrahedra for the conservation of energy. Natural isotopes add a width that doesn't depend on temperature. Widths here are full widths in THz, and a lifetime is τ = 1/(2π × width). These are the optical modes at Γ. The rule fails for a mode that is wider than its frequency, and overstates the isotopes' width in a flat branch. No separate long-range electric term is added to the phonons, so the splitting of longitudinal from transverse optical modes is missing at Γ and rough near it.

| Mode | THz | Width at 100 K | 300 K | 600 K | From isotopes | Lifetime at 300 K (ps) |
| --- | --- | --- | --- | --- | --- | --- |
| 4 | 0.73 | 0.0102 | 0.0338 | 0.0685 | 0.0000 | 4.70 |
| 5 | 0.97 | 0.0175 | 0.0583 | 0.1181 | 0.0000 | 2.73 |
| 6 | 1.14 | 0.0173 | 0.0604 | 0.1234 | 0.0000 | 2.63 |
| 7 | 1.52 | 0.0215 | 0.0746 | 0.1521 | 0.0000 | 2.13 |
| 8 | 1.83 | 0.0336 | 0.1123 | 0.2278 | 0.0000 | 1.42 |
| 9 | 1.87 | 0.0176 | 0.0642 | 0.1321 | 0.0000 | 2.48 |
| 10 | 1.94 | 0.0372 | 0.1240 | 0.2515 | 0.0000 | 1.28 |
| 11 | 2.32 | 0.0302 | 0.1088 | 0.2236 | 0.0001 | 1.46 |
| 12 | 2.40 | 0.0645 | 0.2199 | 0.4473 | 0.0000 | 0.724 |
| 13 | 2.63 | 0.0955 | 0.3343 | 0.6846 | 0.0001 | 0.476 |
| 14 | 2.85 | 0.0561 | 0.1987 | 0.4069 | 0.0002 | 0.800 |
| 15 | 3.06 | 0.0642 | 0.2218 | 0.4524 | 0.0000 | 0.717 |
| 16 | 3.11 | 0.0644 | 0.2305 | 0.4730 | 0.0002 | 0.690 |
| 17 | 3.24 | 0.0565 | 0.2054 | 0.4213 | 0.0007 | 0.772 |
| 18 | 3.32 | 0.0676 | 0.2550 | 0.5273 | 0.0000 | 0.624 |
| 19 | 3.65 | 0.0646 | 0.2264 | 0.4642 | 0.0003 | 0.702 |
| 20 | 3.78 | 0.0582 | 0.2330 | 0.4865 | 0.0002 | 0.683 |
| 21 | 3.90 | 0.0808 | 0.2774 | 0.5680 | 0.0001 | 0.573 |
| 22 | 4.17 | 0.0849 | 0.2978 | 0.6136 | 0.0001 | 0.534 |
| 23 | 4.54 | 0.1164 | 0.4196 | 0.8661 | 0.0000 | 0.379 |
| 24 | 4.70 | 0.0863 | 0.3418 | 0.7228 | 0.0002 | 0.465 |
| 25 | 5.09 | 0.1010 | 0.3865 | 0.8083 | 0.0000 | 0.412 |
| 26 | 5.16 | 0.0789 | 0.2809 | 0.5819 | 0.0001 | 0.566 |
| 27 | 5.35 | 0.0880 | 0.3049 | 0.6284 | 0.0002 | 0.522 |
| 28 | 5.55 | 0.1298 | 0.4449 | 0.9185 | 0.0001 | 0.358 |
| 29 | 5.74 | 0.1072 | 0.3729 | 0.7686 | 0.0002 | 0.427 |
| 30 | 5.77 | 0.0943 | 0.3304 | 0.6809 | 0.0002 | 0.481 |
| 31 | 5.88 | 0.1341 | 0.5298 | 1.1130 | 0.0001 | 0.300 |
| 32 | 6.16 | 0.1426 | 0.4617 | 0.9458 | 0.0000 | 0.345 |
| 33 | 6.37 | 0.1632 | 0.5844 | 1.2083 | 0.0000 | 0.272 |
| 34 | 6.63 | 0.1449 | 0.4952 | 1.0184 | 0.0002 | 0.321 |
| 35 | 6.86 | 0.0797 | 0.2773 | 0.5786 | 0.0010 | 0.572 |
| 36 | 7.49 | 0.0938 | 0.3046 | 0.6257 | 0.0002 | 0.522 |
| 37 | 7.56 | 0.2054 | 0.6397 | 1.3008 | 0.0000 | 0.249 |
| 38 | 7.73 | 0.0652 | 0.2249 | 0.4669 | 0.0001 | 0.708 |
| 39 | 7.78 | 0.0612 | 0.2078 | 0.4313 | 0.0001 | 0.766 |
| 40 | 7.90 | 0.1058 | 0.3259 | 0.6633 | 0.0000 | 0.488 |
| 41 | 8.14 | 0.1278 | 0.3944 | 0.8027 | 0.0000 | 0.403 |
| 42 | 8.56 | 0.1060 | 0.3288 | 0.6736 | 0.0000 | 0.484 |
| 43 | 8.97 | 0.4056 | 1.0133 | 1.9952 | 0.0000 | 0.157 |
| 44 | 9.11 | 0.0918 | 0.2748 | 0.5615 | 0.0000 | 0.579 |
| 45 | 9.29 | 0.0724 | 0.2214 | 0.4551 | 0.0000 | 0.719 |
| 46 | 9.43 | 0.0953 | 0.2808 | 0.5695 | 0.0001 | 0.567 |
| 47 | 9.62 | 0.1447 | 0.3999 | 0.8048 | 0.0000 | 0.398 |
| 48 | 9.69 | 0.1337 | 0.3691 | 0.7429 | 0.0000 | 0.431 |
| 49 | 9.72 | 0.1156 | 0.3119 | 0.6249 | 0.0000 | 0.510 |
| 50 | 9.86 | 0.1814 | 0.4737 | 0.9435 | 0.0000 | 0.336 |
| 51 | 10.08 | 0.1829 | 0.4871 | 0.9763 | 0.0000 | 0.327 |
| 52 | 10.17 | 0.1185 | 0.2934 | 0.5808 | 0.0000 | 0.542 |
| 53 | 10.33 | 0.1911 | 0.5839 | 1.2058 | 0.0002 | 0.273 |
| 54 | 10.49 | 0.1440 | 0.3768 | 0.7544 | 0.0001 | 0.422 |
| 55 | 10.54 | 0.1348 | 0.3105 | 0.6057 | 0.0000 | 0.513 |
| 56 | 10.63 | 0.2350 | 0.6870 | 1.4002 | 0.0000 | 0.232 |
| 57 | 11.30 | 0.1545 | 0.4640 | 0.9624 | 0.0013 | 0.342 |
| 58 | 11.52 | 0.3227 | 1.1438 | 2.3932 | 0.0000 | 0.139 |
| 59 | 11.95 | 0.1535 | 0.4224 | 0.8593 | 0.0022 | 0.375 |
| 60 | 12.26 | 0.2722 | 0.6598 | 1.2942 | 0.0020 | 0.240 |
| 61 | 12.76 | 0.3480 | 0.7802 | 1.5091 | 0.0036 | 0.203 |
| 62 | 14.20 | 0.4331 | 1.0182 | 1.9948 | 0.0000 | 0.156 |
| 63 | 15.25 | 0.3362 | 0.8549 | 1.6958 | 0.0000 | 0.186 |
| 64 | 15.69 | 0.1208 | 0.2666 | 0.5154 | 0.0000 | 0.597 |
| 65 | 16.52 | 0.1820 | 0.4039 | 0.7788 | 0.0001 | 0.394 |
| 66 | 16.60 | 0.4734 | 0.9426 | 1.7833 | 0.0000 | 0.169 |
| 67 | 16.72 | 0.2211 | 0.4890 | 0.9430 | 0.0001 | 0.325 |
| 68 | 16.99 | 0.1441 | 0.3236 | 0.6251 | 0.0001 | 0.492 |
| 69 | 17.30 | 0.2256 | 0.4717 | 0.9059 | 0.0000 | 0.337 |
| 70 | 17.37 | 0.3011 | 0.6482 | 1.2468 | 0.0000 | 0.246 |
| 71 | 17.60 | 0.1581 | 0.3281 | 0.6268 | 0.0001 | 0.485 |
| 72 | 17.98 | 0.2691 | 0.6136 | 1.1979 | 0.0000 | 0.259 |
| 73 | 18.56 | 0.4161 | 0.8060 | 1.5003 | 0.0000 | 0.197 |
| 74 | 18.80 | 0.4202 | 0.7299 | 1.3280 | 0.0000 | 0.218 |
| 75 | 20.46 | 0.1404 | 0.2500 | 0.4570 | 0.0000 | 0.636 |
| 76 | 20.88 | 0.2857 | 0.4522 | 0.8015 | 0.0000 | 0.352 |
| 77 | 21.36 | 0.1095 | 0.1928 | 0.3494 | 0.0001 | 0.825 |
| 78 | 22.18 | 0.1095 | 0.2108 | 0.3889 | 0.0001 | 0.755 |
| 79 | 22.59 | 0.0330 | 0.0640 | 0.1185 | 0.0000 | 2.48 |
| 80 | 23.15 | 0.0470 | 0.0932 | 0.1728 | 0.0000 | 1.71 |
| 81 | 24.86 | 0.1588 | 0.2482 | 0.4310 | 0.0005 | 0.640 |

Over the whole mesh at 300 K, with the branches numbered by frequency and the means weighted by heat capacity:

| Branch | Mean THz | Heat capacity (kJ/(m³ K)) | Mean speed (km/s) | Mean width (THz) | Particle conductivity (mW/(m K)) |
| --- | --- | --- | --- | --- | --- |
| 1 | 0.97 | 37.5 | 0.914 | 0.0654 | 67.2 |
| 2 | 1.15 | 37.5 | 0.930 | 0.0715 | 64.2 |
| 3 | 1.31 | 37.4 | 0.872 | 0.0743 | 46.7 |
| 4 | 1.46 | 37.6 | 0.743 | 0.0767 | 27.4 |
| 5 | 1.60 | 37.6 | 0.765 | 0.0787 | 32.1 |
| 6 | 1.77 | 37.5 | 0.714 | 0.0914 | 15.6 |
| 7 | 1.90 | 37.5 | 0.661 | 0.1003 | 12.5 |
| 8 | 2.04 | 37.4 | 0.623 | 0.1088 | 10.1 |
| 9 | 2.18 | 37.4 | 0.665 | 0.1231 | 11.0 |
| 10 | 2.34 | 37.3 | 0.659 | 0.1314 | 11.0 |
| 11 | 2.50 | 37.3 | 0.597 | 0.1502 | 8.4 |
| 12 | 2.64 | 37.2 | 0.555 | 0.1770 | 5.9 |
| 13 | 2.77 | 37.1 | 0.534 | 0.2177 | 4.4 |
| 14 | 2.89 | 37.1 | 0.487 | 0.2166 | 3.0 |
| 15 | 3.04 | 37.0 | 0.477 | 0.2313 | 3.0 |
| 16 | 3.17 | 37.0 | 0.393 | 0.2944 | 2.0 |
| 17 | 3.28 | 36.9 | 0.491 | 0.2570 | 4.4 |
| 18 | 3.44 | 36.8 | 0.451 | 0.2308 | 3.4 |
| 19 | 3.66 | 36.7 | 0.876 | 0.2104 | 11.0 |
| 20 | 3.90 | 36.6 | 0.484 | 0.2489 | 2.6 |
| 21 | 4.08 | 36.4 | 0.581 | 0.2554 | 3.6 |
| 22 | 4.26 | 36.3 | 0.475 | 0.2979 | 1.9 |
| 23 | 4.43 | 36.2 | 0.437 | 0.3332 | 1.5 |
| 24 | 4.68 | 36.0 | 0.694 | 0.3104 | 3.9 |
| 25 | 4.90 | 35.9 | 0.508 | 0.3243 | 1.8 |
| 26 | 5.16 | 35.7 | 0.427 | 0.2675 | 1.9 |
| 27 | 5.35 | 35.5 | 0.440 | 0.3112 | 1.7 |
| 28 | 5.52 | 35.4 | 0.413 | 0.3526 | 1.1 |
| 29 | 5.67 | 35.3 | 0.456 | 0.3781 | 1.2 |
| 30 | 5.82 | 35.1 | 0.395 | 0.3914 | 0.9 |
| 31 | 6.00 | 35.0 | 0.464 | 0.4499 | 1.5 |
| 32 | 6.21 | 34.8 | 0.474 | 0.4798 | 1.2 |
| 33 | 6.38 | 34.6 | 0.391 | 0.4463 | 1.0 |
| 34 | 6.55 | 34.5 | 0.541 | 0.4214 | 1.8 |
| 35 | 6.73 | 34.3 | 0.646 | 0.3820 | 2.5 |
| 36 | 6.96 | 34.1 | 0.702 | 0.3529 | 3.4 |
| 37 | 7.14 | 33.9 | 0.726 | 0.3218 | 4.1 |
| 38 | 7.39 | 33.6 | 0.601 | 0.3367 | 2.6 |
| 39 | 7.64 | 33.4 | 0.529 | 0.4013 | 1.4 |
| 40 | 7.91 | 33.1 | 0.398 | 0.4080 | 0.8 |
| 41 | 8.57 | 32.4 | 1.088 | 0.5785 | 5.2 |
| 42 | 8.75 | 32.2 | 0.836 | 0.4770 | 3.2 |
| 43 | 8.96 | 31.9 | 0.545 | 0.6811 | 1.7 |
| 44 | 9.13 | 31.7 | 0.250 | 0.3782 | 0.5 |
| 45 | 9.30 | 31.5 | 0.321 | 0.3154 | 0.7 |
| 46 | 9.44 | 31.3 | 0.352 | 0.3408 | 0.9 |
| 47 | 9.59 | 31.2 | 0.342 | 0.3522 | 0.9 |
| 48 | 9.70 | 31.0 | 0.334 | 0.3607 | 0.7 |
| 49 | 9.82 | 30.9 | 0.342 | 0.3899 | 0.7 |
| 50 | 9.93 | 30.7 | 0.373 | 0.4250 | 0.9 |
| 51 | 10.04 | 30.6 | 0.402 | 0.4237 | 1.2 |
| 52 | 10.18 | 30.4 | 0.355 | 0.3894 | 0.7 |
| 53 | 10.34 | 30.2 | 0.420 | 0.4206 | 1.0 |
| 54 | 10.47 | 30.1 | 0.170 | 0.4278 | 0.2 |
| 55 | 10.54 | 30.0 | 0.296 | 0.3980 | 0.5 |
| 56 | 10.74 | 29.7 | 0.461 | 0.6053 | 0.9 |
| 57 | 11.12 | 29.2 | 1.012 | 0.5163 | 3.5 |
| 58 | 11.39 | 28.8 | 1.485 | 0.5858 | 9.5 |
| 59 | 11.83 | 28.2 | 1.425 | 0.4655 | 8.7 |
| 60 | 12.27 | 27.6 | 2.208 | 0.6304 | 12.8 |
| 61 | 13.60 | 25.8 | 1.731 | 0.7969 | 6.4 |
| 62 | 14.39 | 24.7 | 0.340 | 0.9322 | 0.2 |
| 63 | 14.90 | 24.0 | 0.813 | 0.8726 | 1.7 |
| 64 | 15.72 | 22.9 | 0.117 | 0.4117 | 0.1 |
| 65 | 16.07 | 22.4 | 0.513 | 0.7235 | 0.6 |
| 66 | 16.34 | 22.0 | 0.663 | 0.6183 | 1.1 |
| 67 | 16.57 | 21.7 | 0.755 | 0.6003 | 1.5 |
| 68 | 16.78 | 21.4 | 0.710 | 0.5798 | 1.6 |
| 69 | 17.56 | 20.3 | 0.767 | 0.4063 | 2.2 |
| 70 | 17.84 | 20.0 | 0.468 | 0.5330 | 0.8 |
| 71 | 18.21 | 19.5 | 0.619 | 0.5909 | 1.1 |
| 72 | 18.39 | 19.2 | 0.796 | 0.6198 | 1.5 |
| 73 | 18.67 | 18.8 | 0.641 | 0.6416 | 0.9 |
| 74 | 19.21 | 18.1 | 1.308 | 0.4763 | 4.4 |
| 75 | 20.60 | 16.4 | 0.152 | 0.2348 | 0.1 |
| 76 | 20.91 | 16.0 | 0.055 | 0.4786 | 0.0 |
| 77 | 21.45 | 15.4 | 0.429 | 0.2184 | 0.9 |
| 78 | 22.47 | 14.2 | 1.176 | 0.1486 | 9.9 |
| 79 | 23.39 | 13.1 | 1.136 | 0.2157 | 8.0 |
| 80 | 24.02 | 12.5 | 1.272 | 0.1195 | 12.1 |
| 81 | 24.79 | 11.7 | 0.304 | 0.2088 | 0.3 |

The heat capacity comes to 2.45 MJ/(m³ K), and the last column to 0.495 W/(m K). The mean mode moves at 0.62 km/s and has a width of 0.35 THz, against a mean spacing between branches of 24.91/81 = 0.31 THz. Weighted by the particle conductivity, the median speed is 1.58 km/s, the median lifetime 1.8 ps and the median mean free path 2.3 nm.

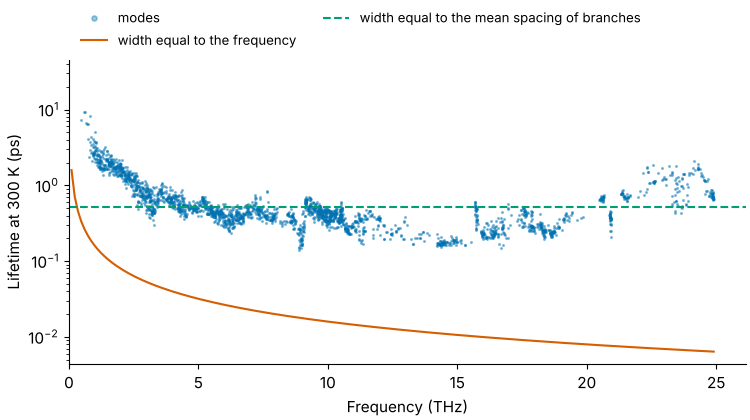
The lifetimes at 300 K of 2,500 modes of S401, picked at random from the mesh's distinct wave vectors. Modes below the dashed line overlap their neighbours, as do some above it where branches crowd. Below the solid line a mode would hardly oscillate, and none of those drawn lies there.

#### The conductivity

Conductivities are in W/(m K). x, y and z are the Cartesian axes in which the conventional cell's unit vectors are a = (1.000, 0.000, 0.001), b = (0.014, 1.000, 0.001), c = (0.074, 0.020, 0.997).

| T (K) | xx | yy | zz | yz | xz | xy | Mean as particles | Mean between branches | Mean in total | Width ÷ frequency, capped at 100%, mean by heat capacity |
| --- | --- | --- | --- | --- | --- | --- | --- | --- | --- | --- |
| 50 | 3.086 | 3.386 | 1.833 | −0.314 | 0.170 | 0.057 | 2.715 | 0.053 | 2.768 | 0.7% |
| 100 | 1.589 | 1.784 | 0.950 | −0.152 | 0.098 | 0.014 | 1.265 | 0.176 | 1.441 | 1.8% |
| 150 | 1.268 | 1.411 | 0.777 | −0.115 | 0.085 | 0.002 | 0.867 | 0.285 | 1.152 | 2.8% |
| 200 | 1.155 | 1.263 | 0.722 | −0.099 | 0.082 | −0.002 | 0.681 | 0.366 | 1.047 | 3.7% |
| 300 | 1.069 | 1.135 | 0.695 | −0.084 | 0.081 | −0.006 | 0.495 | 0.471 | 0.966 | 5.4% |
| 400 | 1.025 | 1.070 | 0.697 | −0.077 | 0.080 | −0.008 | 0.394 | 0.537 | 0.931 | 7.0% |
| 500 | 0.995 | 1.028 | 0.706 | −0.072 | 0.079 | −0.010 | 0.327 | 0.582 | 0.910 | 8.7% |
| 600 | 0.973 | 1.000 | 0.717 | −0.068 | 0.078 | −0.011 | 0.279 | 0.617 | 0.896 | 10.3% |
| 750 | 0.952 | 0.974 | 0.734 | −0.063 | 0.075 | −0.012 | 0.228 | 0.658 | 0.886 | 12.8% |
| 900 | 0.941 | 0.960 | 0.750 | −0.059 | 0.072 | −0.013 | 0.193 | 0.691 | 0.883 | 15.3% |

At 300 K the principal values are 0.664, 1.08 and 1.16, and the terms between branches give 49% of the mean. From 300 to 600 K the mean goes as T to the power −0.11, where particles with a classical heat capacity would give −1. The value at 50 K hangs on few modes, and is the least sure.

With the heat capacity C, the mean conductivity gives the diffusivity κ/C, which sets how fast a change of temperature spreads, and the effusivity √(κC), which sets how much heat a surface takes up.

| T (K) | κ (W/(m K)) | C (MJ/(m³ K)) | Diffusivity (mm²/s) | Effusivity (W √s/(m² K)) |
| --- | --- | --- | --- | --- |
| 100 | 1.44 | 1.23 | 1.17 | 1330 |
| 300 | 0.966 | 2.45 | 0.394 | 1540 |
| 600 | 0.896 | 2.87 | 0.313 | 1600 |

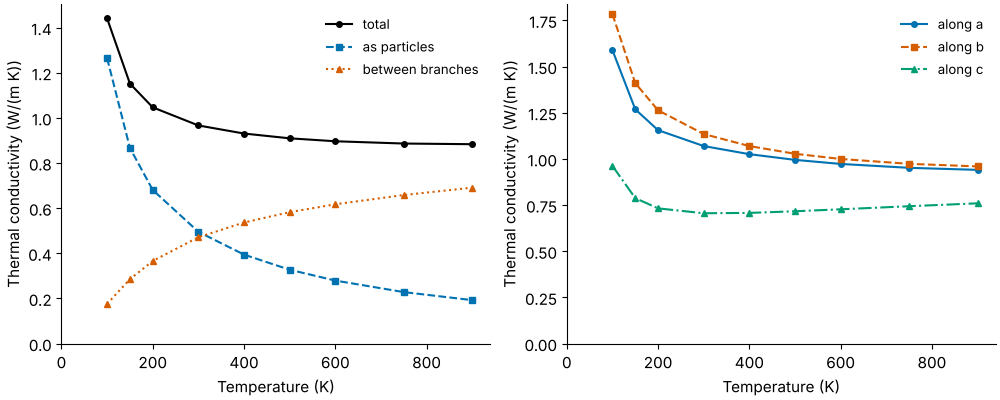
The lattice's thermal conductivity of S401, from the first run (on a mesh, with Lorentzian lines), as the mean over directions with its two parts (left), and in total along the conventional cell's axes (right).

#### Which phonons carry it

| Frequency (THz) | Particle conductivity at 300 K (mW/(m K)) |
| --- | --- |
| 0.00 to 1.25 | 191.7 |
| 1.25 to 2.49 | 110.4 |
| 2.49 to 3.74 | 38.1 |
| 3.74 to 4.98 | 18.0 |
| 4.98 to 6.23 | 9.2 |
| 6.23 to 7.47 | 15.0 |
| 7.47 to 8.72 | 10.0 |
| 8.72 to 9.96 | 8.0 |
| 9.96 to 11.21 | 9.7 |
| 11.21 to 12.45 | 23.3 |
| 12.45 to 13.70 | 9.6 |
| 13.70 to 14.94 | 4.2 |
| 14.94 to 16.19 | 1.3 |
| 16.19 to 17.43 | 4.9 |
| 17.43 to 18.68 | 5.4 |
| 18.68 to 19.93 | 4.9 |
| 19.93 to 21.17 | 0.1 |
| 21.17 to 22.42 | 4.5 |
| 22.42 to 23.66 | 16.8 |
| 23.66 to 24.91 | 9.9 |

| Mean free path up to (nm) | Share of the particle conductivity |
| --- | --- |
| 0.12 | 0.7% |
| 0.24 | 4.0% |
| 0.48 | 14.5% |
| 0.96 | 30.6% |
| 1.9 | 45.6% |
| 3.9 | 62.8% |
| 7.7 | 76.2% |
| 15 | 90.3% |
| 31 | 98.2% |

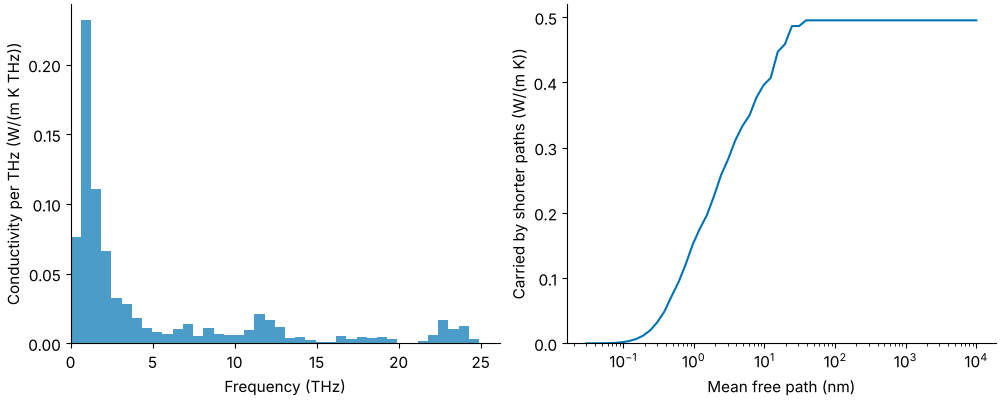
Which phonons of S401 carry the particle part of the conductivity at 300 K, by frequency (left) and accumulated over mean free path (right). Half of it comes from under 1.7 THz, and half from paths shorter than 2.3 nm.

Walls a distance L apart add a rate of about v/L to each mode. This is the mean conductivity with them, taking the terms between branches as unchanged, beside that of an isotopically pure crystal.

| T (K) | Large crystal | L = 10 nm | L = 30 nm | L = 100 nm | L = 1,000 nm | No isotopes |
| --- | --- | --- | --- | --- | --- | --- |
| 100 | 1.44 | 0.752 | 1.00 | 1.23 | 1.41 | 1.44 |
| 300 | 0.966 | 0.837 | 0.903 | 0.942 | 0.964 | 0.967 |
| 600 | 0.896 | 0.852 | 0.877 | 0.890 | 0.896 | 0.897 |

#### Convergence

At 300 K, as means over directions in W/(m K):

| Run | Wave vectors | Range of the constants (Å) | As particles | Between branches | Total |
| --- | --- | --- | --- | --- | --- |
| Main | 216 | 5.15 | 0.495 | 0.471 | 0.966 |
| Coarser mesh | 84 | 5.15 | 0.440 | 0.475 | 0.915 |
| Coarser mesh and shorter range | 84 | 4.22 | 0.412 | 0.482 | 0.893 |

The runs' differences give an error bar on the mean at 300 K. Where the finer mesh gives more, what a mesh misses is taken to go as its spacing.

| Source | Arithmetic | Change (W/(m K)) |
| --- | --- | --- |
| Mesh, carried on to an endless one | (0.966 − 0.915)/(∛(216/84) − 1) | 0.138 |
| Range of the constants | 0.893 − 0.915 | −0.022 |

The root of the sum of their squares is 0.140 W/(m K).

A finite mesh misses the longest sound waves, and relaxation times treat collisions that keep the crystal momentum as if they resisted the flow. Both tend to make the value too low, and leaving out four-phonon scattering and defects makes it too high.

### The polymorph's values

At 300 K the mean is 0.97 ± 0.14 W/(m K). That bar is the mean's alone, and covers the mesh and the range of the third-order constants, but those constants weren't tested against DFT for S401. It doesn't cover the harmonic supercell's size, four-phonon scattering, the shift of frequencies with temperature or defects, which may matter more.

At 300 K S401 conducts 1.07, 1.13 and 0.706 W/(m K) along its conventional axes a, b and c. Half of its particle part comes from mean free paths under 2.3 nm, and grains of 30 nm would bring the mean down to 0.903 W/(m K).

This is the lattice's part alone. If it is a metal, as in the DFT that relaxed it, the electrons carry heat too and scatter the phonons, and both are left out. The potential has no spins, so magnetic order, its heat capacity and its coupling to the lattice are left out. In S401 51% of the rms force at 600 K isn't harmonic, so its values at that temperature and above are rough. For F in S401 41% of the rms force isn't harmonic at 300 K, so that element's motion is rough from there. No separate long-range electric term is added to the phonons, so the splitting of longitudinal from transverse optical modes is missing at Γ and rough near it. The values are for a perfect crystal, and assume that the phase survives at each temperature.

The terms between branches here have Lorentzian lines, which overstate the pairs of modes that lie far apart in frequency. A rough test took the modes as damped oscillators instead, with 16 wave vectors, a small supercell and the widths found before. At 300 K it lowers the mean conductivity of S401 by 6%, or 9% in the worst direction. So the values with Lorentzians are probably too high by about that much, which their bars don't cover.

Further known sources of error: the Lorentzian lines, which overstate the terms between branches.

## Inelastic neutron scattering of polymorph S401

The phonons here are calculated in the learned interatomic potential that was used for the structure search.

A neutron that creates a phonon loses that phonon's energy, so the scattering at each momentum transfer Q maps the spectrum. For one mode of angular frequency ω and eigenvector e, the strength is |Σ b·exp(−Q·U·Q/2)·(Q·e)/√m|²·(n + 1)·ħ/(2ω). Σ runs over the primitive cell's N atoms, b is the natural element's coherent scattering length in pymatgen's table, U the atom's mean square displacement, m its mass and n the mode's occupation. The dynamical matrix is taken at Q with the atoms' positions in its phases, so e already holds the phase factor through which the atoms interfere. S(Q, E) is the sum of the strengths in an energy bin, averaged over the directions of Q, and divided by N and by the bin's width. Modes under 0.1 THz are left out.

### Polymorph S401

The phonons are the learned potential's, from a supercell of 2619 atoms. In each of 40 shells of Q, 0.25 1/Å thick, 100 vectors were drawn at random. The table gives S(Q, E) in thousandths of fm² per meV and atom, averaged over ranges of Q in 1/Å. Empty rows are skipped. Below the optical modes the scattering comes from few of the vectors, and is the least sure. Warming fills the low modes, but its thermal factor also weakens every one-phonon line, so the warm spectrum can lie under the cold one at high energies.

| Energy (meV) | 20 K, Q 0 to 2 | 20 K, Q 2 to 4 | 20 K, Q 4 to 6 | 20 K, Q 6 to 8 | 20 K, Q 8 to 10 | 300 K, Q 2 to 10 |
| --- | --- | --- | --- | --- | --- | --- |
| 0.0 to 2.6 | 0.4 | 15.8 | 40.5 | 47.0 | 107.0 | 210.1 |
| 2.6 to 5.2 | 2.6 | 58.0 | 128.0 | 220.3 | 301.3 | 372.8 |
| 5.2 to 7.8 | 4.1 | 78.2 | 174.7 | 280.1 | 380.9 | 322.7 |
| 7.8 to 10.5 | 3.0 | 57.2 | 135.1 | 211.2 | 280.3 | 205.7 |
| 10.5 to 13.1 | 2.9 | 48.6 | 114.7 | 191.6 | 265.1 | 150.7 |
| 13.1 to 15.7 | 2.2 | 29.5 | 70.7 | 112.1 | 165.0 | 85.7 |
| 15.7 to 18.3 | 1.8 | 25.9 | 57.9 | 98.2 | 128.9 | 64.9 |
| 18.3 to 20.9 | 1.4 | 16.7 | 40.3 | 66.3 | 95.5 | 43.4 |
| 20.9 to 23.5 | 1.9 | 20.5 | 49.6 | 84.0 | 116.2 | 47.6 |
| 23.5 to 26.1 | 2.0 | 17.9 | 46.1 | 76.9 | 107.0 | 39.8 |
| 26.1 to 28.7 | 2.3 | 15.1 | 37.4 | 64.2 | 92.0 | 33.1 |
| 28.7 to 31.4 | 1.9 | 10.1 | 24.1 | 44.2 | 63.1 | 23.3 |
| 31.4 to 34.0 | 1.3 | 6.9 | 17.4 | 31.1 | 45.4 | 15.5 |
| 34.0 to 36.6 | 0.9 | 5.4 | 14.1 | 23.4 | 33.6 | 11.8 |
| 36.6 to 39.2 | 3.2 | 12.3 | 30.9 | 55.7 | 75.9 | 19.3 |
| 39.2 to 41.8 | 4.0 | 14.8 | 40.0 | 71.5 | 96.8 | 27.2 |
| 41.8 to 44.4 | 3.4 | 11.6 | 31.0 | 58.5 | 76.1 | 19.7 |
| 44.4 to 47.0 | 1.1 | 4.7 | 12.4 | 22.3 | 32.1 | 10.6 |
| 47.0 to 49.7 | 0.7 | 2.8 | 8.1 | 12.8 | 20.9 | 6.9 |
| 49.7 to 52.3 | 0.3 | 1.4 | 4.1 | 5.7 | 9.7 | 3.2 |
| 52.3 to 54.9 | 0.2 | 1.1 | 3.0 | 5.0 | 7.9 | 2.7 |
| 54.9 to 57.5 | 0.1 | 0.7 | 1.9 | 3.6 | 5.1 | 1.8 |
| 57.5 to 60.1 | 0.3 | 3.1 | 7.8 | 13.2 | 18.4 | 5.9 |
| 60.1 to 62.7 | 0.2 | 2.3 | 6.0 | 10.0 | 14.1 | 4.2 |
| 62.7 to 65.3 | 0.2 | 2.3 | 6.5 | 11.1 | 15.9 | 5.2 |
| 65.3 to 68.0 | 0.4 | 3.6 | 9.0 | 16.0 | 22.0 | 6.7 |
| 68.0 to 70.6 | 0.5 | 3.8 | 9.1 | 15.8 | 24.4 | 7.1 |
| 70.6 to 73.2 | 0.2 | 1.5 | 3.4 | 6.3 | 9.1 | 2.8 |
| 73.2 to 75.8 | 0.6 | 4.0 | 9.2 | 15.3 | 22.7 | 6.0 |
| 75.8 to 78.4 | 0.8 | 2.9 | 8.1 | 14.9 | 21.0 | 6.4 |
| 78.4 to 81.0 | 0.2 | 0.8 | 2.2 | 3.7 | 5.4 | 1.7 |
| 81.0 to 83.6 | 0.0 | 0.2 | 0.4 | 0.9 | 1.1 | 0.4 |
| 83.6 to 86.2 | 0.5 | 1.2 | 3.7 | 7.0 | 9.5 | 2.2 |
| 86.2 to 88.9 | 0.8 | 2.1 | 6.1 | 11.4 | 15.2 | 3.0 |
| 88.9 to 91.5 | 0.1 | 0.5 | 1.2 | 2.2 | 2.5 | 0.6 |
| 91.5 to 94.1 | 0.1 | 0.6 | 1.7 | 2.7 | 4.0 | 0.7 |
| 94.1 to 96.7 | 0.1 | 0.5 | 1.4 | 2.4 | 3.2 | 0.6 |
| 96.7 to 99.3 | 0.1 | 1.0 | 2.2 | 3.8 | 5.0 | 1.1 |
| 99.3 to 101.9 | 0.1 | 0.5 | 1.4 | 2.2 | 3.4 | 0.7 |
| 101.9 to 104.5 | 0.1 | 0.9 | 2.3 | 4.1 | 6.2 | 1.5 |

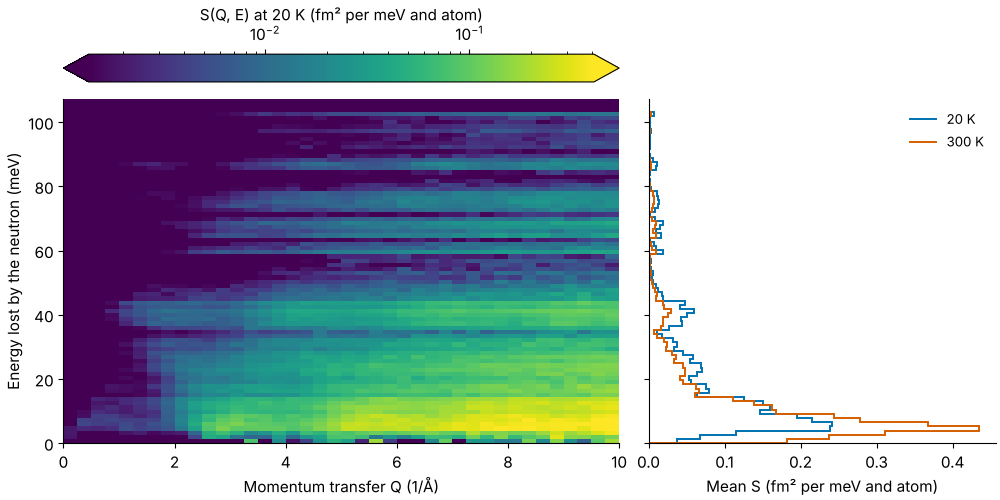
The coherent one-phonon scattering by a powder of S401 at 20 K (left, on a logarithmic scale), and its mean over Q from 2 to 10 1/Å at two temperatures (right). The speckle comes from sampling 100 vectors in each shell of Q.

These are the peaks of the mean spectrum at 20 K. A peak is a bin, 1.31 meV wide, that stands over three combined standard errors above the dip between it and any higher one. The search starts after the first bin that lies wholly above 0.1 THz, and at most the ten highest are listed.

| Energy (meV) | THz | S (fm² per meV and atom) | Standard error of S over ten batches of directions |
| --- | --- | --- | --- |
| 5.9 | 1.42 | 0.2418 | ±0.0038 |
| 11.1 | 2.69 | 0.1594 | ±0.0020 |
| 16.3 | 3.95 | 0.0795 | ±0.0014 |
| 22.9 | 5.53 | 0.0709 | ±0.0007 |
| 30.7 | 7.43 | 0.0376 | ±0.0007 |
| 41.2 | 9.95 | 0.0603 | ±0.0008 |
| 43.8 | 10.59 | 0.0477 | ±0.0004 |
| 59.5 | 14.38 | 0.0190 | ±0.0003 |
| 64.7 | 15.64 | 0.0163 | ±0.0003 |
| 68.6 | 16.59 | 0.0186 | ±0.0004 |

### Limits

As a test, six supercells were drawn from the harmonic phonons' own distribution of displacements, with zero-point motion. This is the rms force that the harmonic constants miss in them, as a share of the whole, at the first of 100, 300 and 600 K where it passes 40%. The test's supercell is smaller than the phonons', and has harmonic constants of its own. A large share need not shift an element's mean frequency much.

| T (K) | All atoms of S401 | F | V | Mn | Pd |
| --- | --- | --- | --- | --- | --- |
| 300 | 37% | 41% | 32% | 29% | 28% |
| 600 | 51% | 57% | 43% | 41% | 35% |

The bars cover the sampling alone. Incoherent scattering, absorption, scattering by several phonons and the modes' widths are left out, as is which Q and E an instrument can reach. In S401 51% of the rms force at 600 K isn't harmonic, so its values at that temperature and above are rough. For F in S401 41% of the rms force isn't harmonic at 300 K, so that element's motion is rough from there. No separate long-range electric term is added to the phonons, so the splitting of longitudinal from transverse optical modes is missing at Γ and rough near it. The potential has no spins, and magnetic scattering is left out.

## Powder patterns and thermal motion of polymorph S401

DFT here is VASP in r²SCAN+rVV10.

The phonons here are calculated in the learned interatomic potential that was used for the structure search.

A powder pattern is how a laboratory would recognise the phase. The lines' places follow from the cell by Bragg's law, λ = 2d sin θ, and their strengths from the structure factor F = Σ f·exp(−2π² g·U·g)·exp(2πi g·r), summed over the atoms. Here g is the reciprocal vector of length 1/d, r an atom's place, U its tensor of mean square displacements, and f its scattering strength. For X-rays f starts at the atomic number and falls with sin θ/λ, and for neutrons it's a fixed length, which doesn't grow with the atomic number. Both come from standard tables for neutral, natural atoms. The wavelength is set to λ = 1.5406 Å (copper Kα₁) throughout.

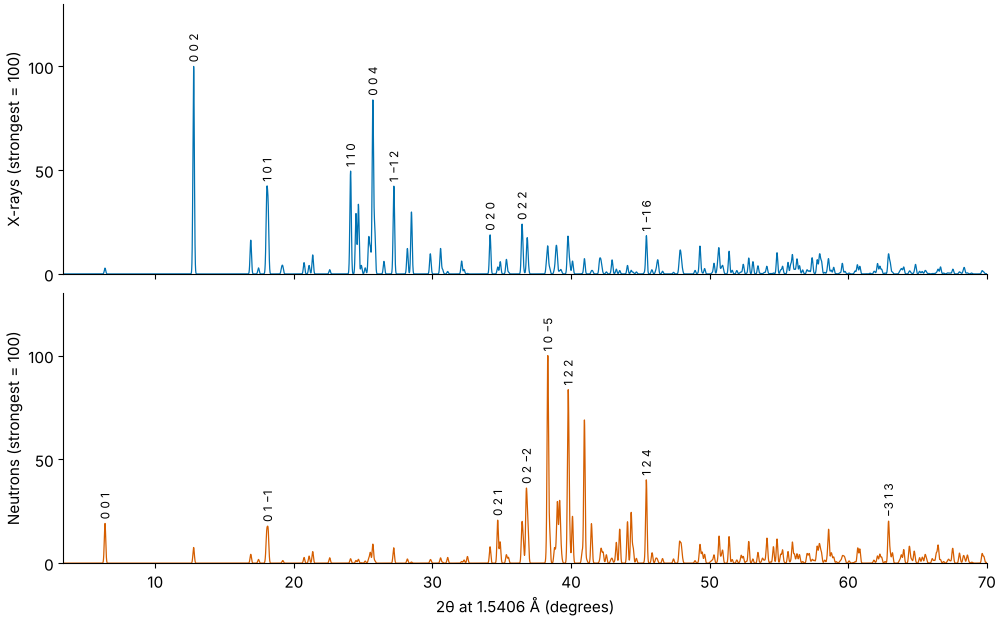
The calculated powder pattern of S401, for X-rays (top) and neutrons (bottom). Lines are given a full width of 0.12°, and some strong peaks are labelled, in the conventional cell of S401, by the reflection that adds the most at their top.

### Polymorph S401

DFT's static cell, in P1, has a = 5.019, b = 5.209 and c = 13.777 Å, with α = 89.7°, β = 84.9° and γ = 88.8°. The thermal strain comes from the learned potential's phonons in twelve strained cells. To first order it is the elastic compliance times Σ E·γ/V, where E is a mode's energy with its zero-point part, γ its Grüneisen tensor and V the volume. At 300 K that gives 1.61%, 0.72% and 0.97% along a, b and c. The cell then has a = 5.100, b = 5.247 and c = 13.910 Å, with α = 89.2°, β = 84.9° and γ = 88.6°, which is 3.3% larger in volume. The fractional coordinates are left as DFT's.

#### Thermal motion

An atom of mass m has U = Σ E·e·e*/(m·ω²), averaged over the mesh's wave vectors and summed over the branches, where E is a mode's energy with its zero-point part and e the atom's part of its eigenvector. These come from the learned potential's harmonic phonons, on a mesh of 12×12×4. A finite mesh misses a little of the longest waves' motion. At 300 K the distinct sites have the following, in Å², with B = 8π²U for the mean.

| Element and Wyckoff letter | x | y | z | Least U | Middle | Greatest | Mean U | B |
| --- | --- | --- | --- | --- | --- | --- | --- | --- |
| F a | 0.6959 | 0.9942 | 0.0344 | 0.0101 | 0.0155 | 0.0297 | 0.0184 | 1.45 |
| F a | 0.3258 | 0.3546 | 0.9733 | 0.0100 | 0.0153 | 0.0278 | 0.0177 | 1.40 |
| F a | 0.8758 | 0.2567 | 0.8678 | 0.0104 | 0.0400 | 0.0484 | 0.0329 | 2.60 |
| F a | 0.6310 | 0.8742 | 0.8114 | 0.0203 | 0.0486 | 0.0745 | 0.0478 | 3.78 |
| F a | 0.3475 | 0.6674 | 0.1771 | 0.0148 | 0.0322 | 0.0448 | 0.0306 | 2.41 |
| F a | 0.1205 | 0.1075 | 0.1426 | 0.0106 | 0.0362 | 0.0418 | 0.0296 | 2.33 |
| F a | 0.6529 | 0.0632 | 0.6288 | 0.0125 | 0.0221 | 0.0395 | 0.0247 | 1.95 |
| F a | 0.4195 | 0.5602 | 0.6040 | 0.0123 | 0.0322 | 0.0368 | 0.0271 | 2.14 |
| F a | 0.9806 | 0.1381 | 0.3280 | 0.0137 | 0.0188 | 0.0316 | 0.0213 | 1.69 |
| F a | 0.2004 | 0.7010 | 0.3587 | 0.0112 | 0.0239 | 0.0278 | 0.0210 | 1.66 |
| F a | 0.4549 | 0.0633 | 0.2677 | 0.0158 | 0.0341 | 0.0420 | 0.0306 | 2.42 |
| F a | 0.9932 | 0.4898 | 0.5127 | 0.0107 | 0.0164 | 0.0233 | 0.0168 | 1.33 |
| F a | 0.6258 | 0.7880 | 0.4399 | 0.0109 | 0.0156 | 0.0256 | 0.0174 | 1.37 |
| F a | 0.8690 | 0.7470 | 0.2331 | 0.0149 | 0.0391 | 0.0515 | 0.0352 | 2.78 |
| F a | 0.9030 | 0.4296 | 0.7012 | 0.0211 | 0.0318 | 0.0617 | 0.0382 | 3.02 |
| F a | 0.1781 | 0.9494 | 0.5209 | 0.0099 | 0.0165 | 0.0238 | 0.0167 | 1.32 |
| F a | 0.4541 | 0.3071 | 0.7778 | 0.0212 | 0.0281 | 0.0618 | 0.0370 | 2.92 |
| F a | 0.4649 | 0.3315 | 0.4375 | 0.0100 | 0.0154 | 0.0258 | 0.0171 | 1.35 |
| F a | 0.0600 | 0.9764 | 0.7218 | 0.0217 | 0.0463 | 0.0709 | 0.0463 | 3.66 |
| F a | 0.8261 | 0.4782 | 0.0434 | 0.0093 | 0.0149 | 0.0254 | 0.0165 | 1.30 |
| F a | 0.1901 | 0.8744 | 0.9598 | 0.0093 | 0.0155 | 0.0292 | 0.0180 | 1.42 |
| V a | 0.3237 | 0.6306 | 0.4920 | 0.0082 | 0.0098 | 0.0147 | 0.0109 | 0.86 |
| V a | 0.1660 | 0.9032 | 0.2464 | 0.0085 | 0.0133 | 0.0230 | 0.0149 | 1.18 |
| V a | 0.7599 | 0.1485 | 0.7480 | 0.0105 | 0.0197 | 0.0250 | 0.0184 | 1.45 |
| Mn a | 0.0072 | 0.1781 | 0.9982 | 0.0073 | 0.0085 | 0.0130 | 0.0096 | 0.76 |
| Pd a | 0.8177 | 0.1315 | 0.4787 | 0.0093 | 0.0103 | 0.0129 | 0.0108 | 0.85 |
| Pd a | 0.5128 | 0.6771 | 0.9984 | 0.0077 | 0.0091 | 0.0139 | 0.0102 | 0.81 |

| T (K) | Mean U of F | Mean U of V | Mean U of Mn | Mean U of Pd |
| --- | --- | --- | --- | --- |
| 0 | 0.0052 | 0.0021 | 0.0017 | 0.0015 |
| 100 | 0.0103 | 0.0054 | 0.0037 | 0.0038 |
| 200 | 0.0183 | 0.0100 | 0.0066 | 0.0071 |
| 300 | 0.0267 | 0.0147 | 0.0096 | 0.0105 |
| 400 | 0.0352 | 0.0195 | 0.0127 | 0.0140 |
| 600 | 0.0524 | 0.0291 | 0.0188 | 0.0209 |
| 900 | 0.0783 | 0.0436 | 0.0282 | 0.0313 |

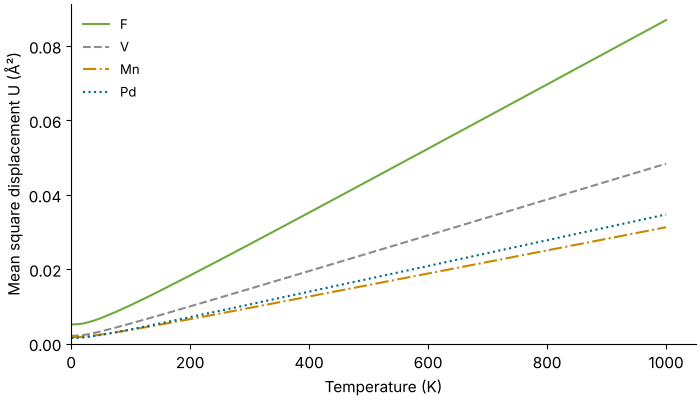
The harmonic mean square displacement along one direction in S401, averaged over directions and over each element's atoms. What remains at 0 K is zero-point motion.

#### The strongest X-ray line, worked through

For 0 0 2, d = 6.9270 Å, so 2θ = 12.77° and sin θ/λ = 0.0722 per Å. Each element's sum is over its atoms in the calculated cell of 27, and holds their phases and thermal factors.

| Element | f (electrons) | Sum, real part | Imaginary part |
| --- | --- | --- | --- |
| F | 8.62 | 0.165 | −0.049 |
| V | 21.50 | −1.001 | −0.030 |
| Mn | 23.61 | 0.995 | −0.023 |
| Pd | 44.45 | 1.954 | −0.283 |

Adding f times each sum gives |F| = 91.3 electrons. The line's strength is |F|² times the number of equivalent reflections, 2, times the Lorentz and polarisation factor (1 + cos²2θ)/(sin²θ·cos θ) = 158.8. Neutrons have the same form without the factor 1 + cos²2θ.

#### Lines

From 2θ = 3.1° to 70°, 230 distinct reflections reach 1% of the strongest for X-rays or for neutrons. These are the 150 strongest. Reflections that overlap are listed apart.

| h k l | d (Å) | 2θ (°) | Equivalents | X-ray F (electrons) | X-ray strength (strongest = 100) | Neutron F (fm) | Neutron strength (strongest = 100) |
| --- | --- | --- | --- | --- | --- | --- | --- |
| 0 0 1 | 13.8541 | 6.37 | 2 | 7.6 | 2.8 | 7.4 | 19.3 |
| 0 0 2 | 6.9270 | 12.77 | 2 | 91.3 | 100.0 | 9.3 | 7.6 |
| 0 1 0 | 5.2446 | 16.89 | 2 | 49.0 | 16.3 | 9.2 | 4.3 |
| 1 0 0 | 5.0785 | 17.45 | 2 | 21.5 | 2.9 | 6.2 | 1.8 |
| 0 1 1 | 4.9254 | 18.00 | 2 | 27.6 | 4.5 | 7.5 | 2.5 |
| 1 0 1 | 4.9104 | 18.05 | 2 | 75.6 | 33.8 | 17.0 | 12.9 |
| 0 1 −1 | 4.8847 | 18.15 | 2 | 70.2 | 28.9 | 18.2 | 14.6 |
| 1 0 −1 | 4.6377 | 19.12 | 2 | 22.7 | 2.7 | 1.6 | 0.1 |
| 0 0 3 | 4.6180 | 19.20 | 2 | 24.5 | 3.1 | 5.6 | 1.2 |
| 1 0 2 | 4.2799 | 20.74 | 2 | 35.1 | 5.5 | 9.1 | 2.8 |
| 0 1 2 | 4.2068 | 21.10 | 2 | 30.9 | 4.1 | 10.3 | 3.5 |
| 0 1 −2 | 4.1564 | 21.36 | 2 | 46.8 | 9.2 | 13.3 | 5.6 |
| 1 0 −2 | 3.9334 | 22.59 | 2 | 23.4 | 2.0 | 9.6 | 2.6 |
| 1 1 0 | 3.6907 | 24.09 | 2 | 123.5 | 49.5 | 9.2 | 2.1 |
| 1 1 1 | 3.6329 | 24.48 | 2 | 96.1 | 29.0 | 7.3 | 1.3 |
| 1 −1 0 | 3.6074 | 24.66 | 2 | 104.0 | 33.5 | 8.8 | 1.9 |
| 1 0 3 | 3.5775 | 24.87 | 2 | 36.8 | 4.1 | 3.1 | 0.2 |
| 1 −1 1 | 3.5380 | 25.15 | 2 | 31.4 | 2.9 | 6.6 | 1.0 |
| 1 1 −1 | 3.5033 | 25.40 | 2 | 76.5 | 17.0 | 9.7 | 2.1 |
| 0 1 3 | 3.4876 | 25.52 | 2 | 64.1 | 11.8 | 15.0 | 5.1 |
| 0 0 4 | 3.4635 | 25.70 | 2 | 171.2 | 83.2 | 20.4 | 9.2 |
| −1 1 1 | 3.4459 | 25.83 | 2 | 81.8 | 18.8 | 4.9 | 0.5 |
| 0 1 −3 | 3.4446 | 25.84 | 2 | 31.0 | 2.7 | 5.1 | 0.6 |
| 1 1 2 | 3.3606 | 26.50 | 2 | 47.8 | 6.1 | 1.2 | 0.0 |
| 1 0 −3 | 3.2757 | 27.20 | 2 | 79.3 | 15.8 | 18.1 | 6.5 |
| 1 −1 2 | 3.2729 | 27.23 | 2 | 104.7 | 27.5 | 7.2 | 1.0 |
| 1 1 −2 | 3.1629 | 28.19 | 2 | 72.5 | 12.3 | 10.4 | 2.0 |
| −1 1 2 | 3.1309 | 28.49 | 2 | 114.3 | 29.8 | 5.5 | 0.5 |
| 1 1 3 | 2.9915 | 29.84 | 2 | 65.7 | 8.9 | 8.3 | 1.2 |
| 1 −1 3 | 2.9206 | 30.59 | 2 | 79.1 | 12.3 | 12.7 | 2.6 |
| 0 1 −4 | 2.8737 | 31.10 | 2 | 25.0 | 1.2 | 13.3 | 2.8 |
| 1 1 −3 | 2.7857 | 32.11 | 2 | 59.3 | 6.2 | 7.4 | 0.8 |
| 1 0 −4 | 2.7506 | 32.53 | 2 | 12.0 | 0.2 | 15.1 | 3.2 |
| 1 1 4 | 2.6229 | 34.16 | 2 | 63.4 | 6.2 | 23.3 | 7.1 |
| 0 2 0 | 2.6223 | 34.16 | 2 | 90.6 | 12.7 | 8.3 | 0.9 |
| 0 2 1 | 2.5825 | 34.71 | 2 | 47.4 | 3.3 | 40.6 | 20.9 |
| 0 2 −1 | 2.5707 | 34.87 | 2 | 29.7 | 1.3 | 24.2 | 7.4 |
| 1 −1 4 | 2.5688 | 34.90 | 2 | 56.7 | 4.7 | 16.1 | 3.3 |
| 2 0 1 | 2.5377 | 35.34 | 2 | 65.0 | 6.0 | 15.4 | 2.9 |
| 1 0 5 | 2.5280 | 35.48 | 2 | 24.6 | 0.9 | 15.1 | 2.8 |
| 0 2 2 | 2.4627 | 36.45 | 2 | 113.5 | 17.2 | 19.2 | 4.3 |
| 0 1 5 | 2.4627 | 36.45 | 2 | 32.1 | 1.4 | 30.7 | 10.9 |
| 2 0 −1 | 2.4594 | 36.50 | 2 | 75.5 | 7.6 | 23.2 | 6.2 |
| 2 0 2 | 2.4552 | 36.57 | 2 | 31.0 | 1.3 | 23.0 | 6.1 |
| 0 2 −2 | 2.4424 | 36.77 | 2 | 35.4 | 1.6 | 51.8 | 30.6 |
| 1 1 −4 | 2.4383 | 36.83 | 2 | 89.2 | 10.4 | 18.4 | 3.8 |
| 0 1 −5 | 2.4374 | 36.85 | 2 | 63.9 | 5.3 | 28.3 | 9.1 |
| −1 1 4 | 2.4335 | 36.91 | 2 | 48.9 | 3.1 | 31.3 | 11.1 |
| 1 2 0 | 2.3520 | 38.23 | 2 | 65.0 | 5.1 | 17.1 | 3.1 |
| 1 0 −5 | 2.3468 | 38.32 | 2 | 100.8 | 12.2 | 97.2 | 100.0 |
| 1 2 1 | 2.3390 | 38.46 | 2 | 49.5 | 2.9 | 37.9 | 15.1 |
| 2 0 −2 | 2.3189 | 38.80 | 2 | 39.5 | 1.8 | 26.0 | 7.0 |
| 2 0 3 | 2.3130 | 38.91 | 2 | 86.1 | 8.6 | 19.3 | 3.8 |
| 0 0 6 | 2.3090 | 38.98 | 2 | 80.4 | 7.5 | 20.0 | 4.1 |
| 2 1 0 | 2.3062 | 39.02 | 2 | 36.0 | 1.5 | 47.3 | 22.9 |
| 1 1 5 | 2.2978 | 39.17 | 2 | 24.1 | 0.7 | 53.0 | 28.5 |
| 0 2 3 | 2.2927 | 39.26 | 2 | 40.7 | 1.9 | 27.5 | 7.6 |
| 2 −1 0 | 2.2653 | 39.76 | 2 | 98.9 | 10.8 | 45.1 | 20.1 |
| 1 2 2 | 2.2633 | 39.79 | 2 | 61.0 | 4.1 | 63.3 | 39.6 |
| 2 −1 1 | 2.2622 | 39.82 | 2 | 66.9 | 4.9 | 55.4 | 30.3 |
| 1 −1 5 | 2.2572 | 39.91 | 2 | 67.3 | 5.0 | 35.0 | 12.0 |
| 2 1 2 | 2.2466 | 40.10 | 2 | 73.7 | 5.9 | 48.2 | 22.7 |
| 1 −2 2 | 2.2096 | 40.81 | 2 | 8.1 | 0.1 | 21.4 | 4.3 |
| 2 −1 2 | 2.2013 | 40.97 | 2 | 84.4 | 7.4 | 86.2 | 69.8 |
| 1 0 6 | 2.1756 | 41.47 | 2 | 35.0 | 1.2 | 45.6 | 19.0 |
| 2 0 −3 | 2.1465 | 42.06 | 2 | 79.0 | 6.1 | 9.4 | 0.8 |
| 1 2 3 | 2.1415 | 42.16 | 2 | 32.1 | 1.0 | 22.0 | 4.3 |
| 2 1 −2 | 2.1340 | 42.32 | 2 | 9.1 | 0.1 | 23.0 | 4.7 |
| 0 1 6 | 2.1231 | 42.55 | 2 | 32.2 | 1.0 | 21.6 | 4.1 |
| 0 2 4 | 2.1034 | 42.96 | 2 | 73.1 | 5.0 | 8.1 | 0.6 |
| 1 −2 3 | 2.0895 | 43.27 | 2 | 50.4 | 2.3 | 34.4 | 10.1 |
| 0 2 −4 | 2.0782 | 43.51 | 2 | 42.4 | 1.6 | 44.3 | 16.6 |
| 1 2 −3 | 2.0530 | 44.07 | 2 | 68.3 | 4.1 | 49.4 | 20.2 |
| −1 2 3 | 2.0413 | 44.34 | 2 | 44.7 | 1.7 | 54.9 | 24.6 |
| 1 0 −6 | 2.0353 | 44.48 | 2 | 31.0 | 0.8 | 30.7 | 7.6 |
| 2 1 −3 | 1.9960 | 45.40 | 2 | 12.9 | 0.1 | 27.3 | 5.9 |
| 1 2 4 | 1.9947 | 45.43 | 2 | 94.4 | 7.3 | 48.3 | 18.3 |
| 1 −1 6 | 1.9944 | 45.44 | 2 | 116.2 | 11.1 | 47.6 | 17.7 |
| −2 1 3 | 1.9772 | 45.86 | 2 | 35.3 | 1.0 | 23.6 | 4.3 |
| 2 −1 4 | 1.9629 | 46.21 | 2 | 64.8 | 3.3 | 15.2 | 1.8 |
| 2 0 5 | 1.9602 | 46.28 | 2 | 79.8 | 5.0 | 5.8 | 0.3 |
| 1 2 −4 | 1.9003 | 47.83 | 2 | 72.2 | 3.8 | 36.1 | 9.3 |
| −1 1 6 | 1.8987 | 47.87 | 2 | 89.7 | 5.9 | 6.3 | 0.3 |
| 1 1 −6 | 1.8963 | 47.94 | 2 | 85.0 | 5.2 | 30.3 | 6.6 |
| 2 2 1 | 1.8469 | 49.30 | 2 | 135.0 | 12.4 | 31.8 | 6.9 |
| 1 2 5 | 1.8411 | 49.47 | 2 | 23.0 | 0.4 | 27.5 | 5.1 |
| −2 1 4 | 1.8351 | 49.64 | 2 | 62.3 | 2.6 | 25.2 | 4.3 |
| 2 2 −1 | 1.8120 | 50.32 | 2 | 88.8 | 5.1 | 24.6 | 4.0 |
| 2 −2 0 | 1.8037 | 50.56 | 2 | 66.7 | 2.9 | 8.1 | 0.4 |
| 2 −2 1 | 1.8011 | 50.64 | 2 | 93.5 | 5.6 | 8.2 | 0.4 |
| 1 1 7 | 1.7998 | 50.68 | 2 | 108.9 | 7.6 | 41.3 | 11.1 |
| 2 0 −5 | 1.7948 | 50.83 | 2 | 61.9 | 2.4 | 21.0 | 2.8 |
| 1 0 −7 | 1.7913 | 50.94 | 2 | 76.0 | 3.6 | 30.5 | 6.0 |
| 1 −1 7 | 1.7762 | 51.40 | 2 | 120.6 | 9.0 | 43.0 | 11.7 |
| 0 3 0 | 1.7482 | 52.29 | 2 | 16.5 | 0.2 | 21.7 | 2.9 |
| 0 2 6 | 1.7438 | 52.43 | 2 | 88.5 | 4.6 | 22.8 | 3.2 |
| 0 3 −1 | 1.7318 | 52.82 | 2 | 42.2 | 1.0 | 40.8 | 10.1 |
| 0 0 8 | 1.7318 | 52.82 | 2 | 106.8 | 6.6 | 8.6 | 0.4 |
| 0 2 −6 | 1.7223 | 53.13 | 2 | 79.2 | 3.6 | 2.4 | 0.0 |
| 2 −2 3 | 1.7118 | 53.49 | 2 | 83.2 | 3.9 | 29.7 | 5.2 |
| −2 1 5 | 1.6939 | 54.10 | 2 | 39.0 | 0.8 | 22.7 | 3.0 |
| 1 2 6 | 1.6924 | 54.15 | 2 | 37.8 | 0.8 | 37.7 | 8.3 |
| 2 −1 6 | 1.6798 | 54.59 | 2 | 21.0 | 0.2 | 26.5 | 4.1 |
| 3 0 2 | 1.6790 | 54.62 | 2 | 22.1 | 0.3 | 26.7 | 4.1 |
| 2 2 −3 | 1.6721 | 54.86 | 2 | 138.5 | 10.2 | 45.4 | 11.8 |
| 1 3 0 | 1.6648 | 55.12 | 2 | 58.7 | 1.8 | 26.8 | 4.1 |
| 1 3 1 | 1.6609 | 55.26 | 2 | 83.0 | 3.6 | 33.2 | 6.2 |
| −2 2 3 | 1.6501 | 55.66 | 2 | 100.5 | 5.2 | 31.2 | 5.4 |
| 1 3 −1 | 1.6449 | 55.85 | 2 | 91.5 | 4.3 | 11.9 | 0.8 |
| 1 −3 0 | 1.6415 | 55.97 | 2 | 133.5 | 9.1 | 38.5 | 8.2 |
| 2 0 −6 | 1.6379 | 56.11 | 2 | 46.7 | 1.1 | 24.7 | 3.4 |
| 2 0 7 | 1.6325 | 56.31 | 2 | 110.1 | 6.1 | 24.4 | 3.3 |
| 0 3 −3 | 1.6282 | 56.47 | 2 | 56.7 | 1.6 | 24.2 | 3.2 |
| 1 1 8 | 1.6137 | 57.03 | 2 | 61.1 | 1.8 | 27.7 | 4.1 |
| −1 2 6 | 1.6093 | 57.19 | 2 | 52.6 | 1.3 | 27.2 | 3.9 |
| 3 −1 1 | 1.6044 | 57.39 | 2 | 102.1 | 5.0 | 5.2 | 0.1 |
| 3 1 −1 | 1.5946 | 57.77 | 2 | 102.8 | 5.0 | 33.2 | 5.8 |
| −1 3 2 | 1.5913 | 57.90 | 2 | 91.3 | 3.9 | 38.0 | 7.6 |
| 2 2 5 | 1.5904 | 57.94 | 2 | 88.2 | 3.7 | 5.6 | 0.2 |
| 0 2 7 | 1.5893 | 57.98 | 2 | 92.6 | 4.0 | 29.1 | 4.4 |
| 3 −1 2 | 1.5873 | 58.06 | 2 | 16.7 | 0.1 | 21.8 | 2.5 |
| 1 3 3 | 1.5869 | 58.08 | 2 | 106.7 | 5.3 | 19.4 | 2.0 |
| 3 1 3 | 1.5744 | 58.59 | 2 | 115.2 | 6.1 | 55.9 | 16.1 |
| 0 2 −7 | 1.5703 | 58.75 | 2 | 42.0 | 0.8 | 24.2 | 3.0 |
| 0 3 4 | 1.5686 | 58.82 | 2 | 10.8 | 0.1 | 22.5 | 2.6 |
| −2 2 4 | 1.5655 | 58.95 | 2 | 82.2 | 3.1 | 23.7 | 2.9 |
| 2 −2 5 | 1.5505 | 59.58 | 2 | 96.1 | 4.1 | 22.5 | 2.5 |
| 1 1 −8 | 1.5255 | 60.65 | 2 | 93.4 | 3.7 | 13.6 | 0.9 |
| 1 −2 7 | 1.5247 | 60.69 | 2 | 41.3 | 0.7 | 36.8 | 6.6 |
| 3 1 4 | 1.5214 | 60.84 | 2 | 93.0 | 3.7 | 37.5 | 6.8 |
| 1 −3 4 | 1.4931 | 62.12 | 2 | 108.5 | 4.8 | 23.9 | 2.7 |
| 3 1 −3 | 1.4896 | 62.28 | 2 | 95.5 | 3.7 | 30.2 | 4.3 |
| −3 1 3 | 1.4762 | 62.91 | 2 | 146.6 | 8.4 | 63.1 | 18.4 |
| −1 3 4 | 1.4738 | 63.02 | 2 | 116.1 | 5.3 | 31.8 | 4.7 |
| 0 3 −5 | 1.4702 | 63.19 | 2 | 28.0 | 0.3 | 30.4 | 4.3 |
| 3 1 5 | 1.4570 | 63.83 | 2 | 75.0 | 2.1 | 24.2 | 2.7 |
| 0 2 8 | 1.4535 | 64.01 | 2 | 82.6 | 2.6 | 35.8 | 5.8 |
| 2 1 8 | 1.4456 | 64.40 | 2 | 47.2 | 0.8 | 38.3 | 6.6 |
| 1 −1 9 | 1.4443 | 64.46 | 2 | 50.7 | 1.0 | 25.9 | 3.0 |
| 1 0 −9 | 1.4383 | 64.76 | 2 | 26.2 | 0.3 | 29.4 | 3.9 |
| 3 −1 5 | 1.4362 | 64.87 | 2 | 90.3 | 3.0 | 7.3 | 0.2 |
| 2 −3 1 | 1.4231 | 65.54 | 2 | 51.2 | 0.9 | 27.5 | 3.3 |
| 3 −2 0 | 1.4077 | 66.35 | 2 | 34.9 | 0.4 | 29.2 | 3.7 |
| 1 −2 8 | 1.4051 | 66.49 | 2 | 67.3 | 1.6 | 39.9 | 6.8 |
| 3 1 6 | 1.3861 | 67.52 | 2 | 48.8 | 0.8 | 35.4 | 5.2 |
| 1 3 6 | 1.3773 | 68.01 | 2 | 43.2 | 0.6 | 24.8 | 2.5 |
| 2 −3 3 | 1.3768 | 68.04 | 2 | 33.6 | 0.4 | 24.4 | 2.5 |
| 2 3 4 | 1.3721 | 68.30 | 2 | 54.1 | 1.0 | 25.9 | 2.8 |
| 3 1 −5 | 1.3487 | 69.66 | 2 | 46.0 | 0.7 | 29.5 | 3.5 |
| 3 0 7 | 1.3465 | 69.79 | 2 | 32.2 | 0.3 | 25.5 | 2.6 |

### Limits

As a test, six supercells were drawn from the harmonic phonons' own distribution of displacements, with zero-point motion. This is the rms force that the harmonic constants miss in them, as a share of the whole, at the first of 100, 300 and 600 K where it passes 40%. The test's supercell is smaller than the phonons', and has harmonic constants of its own. A large share need not shift an element's mean frequency much.

| T (K) | All atoms of S401 | F | V | Mn | Pd |
| --- | --- | --- | --- | --- | --- |
| 300 | 37% | 41% | 32% | 29% | 28% |
| 600 | 51% | 57% | 43% | 41% | 35% |

Texture, absorption, anomalous scattering and diffuse scattering are left out. The neutron pattern is the nuclei's alone, with no magnetic lines. In S401 51% of the rms force at 600 K isn't harmonic, so its values at that temperature and above are rough. For F in S401 41% of the rms force isn't harmonic at 300 K, so that element's motion is rough from there. No separate long-range electric term is added to the phonons, so the splitting of longitudinal from transverse optical modes is missing at Γ and rough near it. Fluorescence from Mn would raise the background at this wavelength (copper Kα₁).



Further known sources of error: the mesh of k-points or wave vectors.

## Local structure and the atoms' vibrations of polymorph S401

The phonons here are calculated in the learned interatomic potential that was used for the structure search.

Total scattering and X-ray absorption fine structure see distances between atoms, blurred by vibration. Neighbours tend to move together, so the blur is less than their separate motions would give. For two atoms joined by the unit vector d, the mean square relative displacement is σ² = d·U₁·d + d·U₂·d − 2⟨(d·u₁)(d·u₂)⟩, where U is an atom's own mean square displacement and the last term is summed over all the phonons with their phases.

### Polymorph S401

The phonons are the learned potential's, from a supercell of 2619 atoms and a mesh of 12×12×4 wave vectors. Distances are those of its static structure, with no thermal expansion.

#### Near contacts

Each row is a set of contacts that symmetry makes equal, in the first shell of its two elements. Two elements are listed if their shortest distance is within 1.25 times the larger of their nearest-neighbour distances. A shell ends at the widest gap in their distances that begins within 1.35 times the shortest. σ² is in Å². The last column is the share of the two atoms' separate motion at 300 K that their moving together removes.

| Pair | Length (Å) | In the primitive cell | σ² at 20 K | σ² at 100 K | σ² at 200 K | σ² at 300 K | σ² at 450 K | σ² at 600 K | Correlation |
| --- | --- | --- | --- | --- | --- | --- | --- | --- | --- |
| V–F | 1.677 | 1 | 0.0015 | 0.0015 | 0.0015 | 0.0016 | 0.0018 | 0.0021 | 94% |
| V–F | 1.724 | 1 | 0.0016 | 0.0016 | 0.0017 | 0.0018 | 0.0020 | 0.0024 | 95% |
| V–F | 1.728 | 1 | 0.0017 | 0.0017 | 0.0017 | 0.0018 | 0.0020 | 0.0024 | 95% |
| V–F | 1.730 | 1 | 0.0017 | 0.0017 | 0.0017 | 0.0018 | 0.0021 | 0.0025 | 96% |
| V–F | 1.731 | 1 | 0.0017 | 0.0017 | 0.0018 | 0.0019 | 0.0022 | 0.0026 | 94% |
| V–F | 1.736 | 1 | 0.0017 | 0.0017 | 0.0017 | 0.0018 | 0.0021 | 0.0025 | 96% |
| V–F | 1.737 | 1 | 0.0017 | 0.0017 | 0.0017 | 0.0018 | 0.0021 | 0.0025 | 96% |
| V–F | 1.757 | 1 | 0.0018 | 0.0018 | 0.0019 | 0.0020 | 0.0024 | 0.0029 | 95% |
| V–F | 1.804 | 1 | 0.0022 | 0.0023 | 0.0025 | 0.0029 | 0.0036 | 0.0045 | 89% |
| V–F | 1.823 | 1 | 0.0023 | 0.0023 | 0.0025 | 0.0028 | 0.0035 | 0.0043 | 89% |
| V–F | 1.831 | 1 | 0.0023 | 0.0023 | 0.0024 | 0.0028 | 0.0035 | 0.0043 | 91% |
| V–F | 1.844 | 1 | 0.0021 | 0.0021 | 0.0022 | 0.0025 | 0.0030 | 0.0037 | 88% |
| V–F | 1.844 | 1 | 0.0021 | 0.0021 | 0.0023 | 0.0025 | 0.0031 | 0.0038 | 89% |
| V–F | 1.845 | 1 | 0.0021 | 0.0021 | 0.0023 | 0.0025 | 0.0031 | 0.0038 | 87% |
| V–F | 1.849 | 1 | 0.0021 | 0.0021 | 0.0022 | 0.0025 | 0.0031 | 0.0037 | 89% |
| V–F | 1.860 | 1 | 0.0026 | 0.0027 | 0.0031 | 0.0038 | 0.0050 | 0.0063 | 85% |
| V–F | 1.900 | 1 | 0.0026 | 0.0027 | 0.0030 | 0.0036 | 0.0047 | 0.0060 | 86% |
| V–F | 2.042 | 1 | 0.0038 | 0.0044 | 0.0060 | 0.0080 | 0.0113 | 0.0147 | 67% |
| Mn–F | 1.861 | 1 | 0.0024 | 0.0024 | 0.0027 | 0.0031 | 0.0040 | 0.0050 | 85% |
| Mn–F | 1.862 | 1 | 0.0024 | 0.0024 | 0.0027 | 0.0031 | 0.0040 | 0.0049 | 83% |
| Mn–F | 1.867 | 1 | 0.0024 | 0.0025 | 0.0027 | 0.0032 | 0.0041 | 0.0052 | 83% |
| Mn–F | 1.872 | 1 | 0.0025 | 0.0025 | 0.0028 | 0.0034 | 0.0043 | 0.0054 | 85% |
| Mn–F | 1.998 | 1 | 0.0029 | 0.0030 | 0.0036 | 0.0045 | 0.0061 | 0.0077 | 79% |
| Mn–F | 2.167 | 1 | 0.0040 | 0.0048 | 0.0068 | 0.0092 | 0.0130 | 0.0170 | 58% |
| Pd–F | 1.976 | 1 | 0.0022 | 0.0022 | 0.0025 | 0.0030 | 0.0038 | 0.0048 | 84% |
| Pd–F | 1.978 | 1 | 0.0022 | 0.0023 | 0.0025 | 0.0030 | 0.0039 | 0.0049 | 85% |
| Pd–F | 1.988 | 1 | 0.0023 | 0.0024 | 0.0027 | 0.0032 | 0.0041 | 0.0052 | 84% |
| Pd–F | 1.993 | 1 | 0.0023 | 0.0024 | 0.0027 | 0.0033 | 0.0043 | 0.0054 | 84% |
| Pd–F | 2.104 | 1 | 0.0026 | 0.0027 | 0.0033 | 0.0041 | 0.0055 | 0.0070 | 82% |
| Pd–F | 2.111 | 1 | 0.0026 | 0.0028 | 0.0033 | 0.0041 | 0.0056 | 0.0072 | 82% |
| Pd–F | 2.113 | 1 | 0.0027 | 0.0028 | 0.0033 | 0.0042 | 0.0056 | 0.0072 | 81% |
| Pd–F | 2.124 | 1 | 0.0028 | 0.0030 | 0.0036 | 0.0045 | 0.0061 | 0.0078 | 79% |
| Pd–F | 2.185 | 1 | 0.0033 | 0.0036 | 0.0047 | 0.0062 | 0.0087 | 0.0112 | 76% |
| Pd–F | 2.187 | 1 | 0.0033 | 0.0036 | 0.0048 | 0.0063 | 0.0089 | 0.0115 | 76% |

Where a shell is narrow, a measurement sees its thermal σ² and the static variance of its lengths added together. By kind, and split at any gap of over 0.2 Å, these are:

| Pair | Contacts in the primitive cell | Mean length (Å) | Static variance (Å²) | Thermal σ² at 20 K (Å²) | At 300 K | Range of lengths (Å) | Range of σ² at 300 K |
| --- | --- | --- | --- | --- | --- | --- | --- |
| V–F | 18 | 1.803 | 0.0071 | 0.0021 | 0.0027 | 1.677 to 2.042 | 0.0016 to 0.0080 |
| Mn–F | 6 | 1.938 | 0.0129 | 0.0028 | 0.0044 | 1.861 to 2.167 | 0.0031 to 0.0092 |
| Pd–F | 10 | 2.076 | 0.0064 | 0.0026 | 0.0042 | 1.976 to 2.187 | 0.0030 to 0.0063 |

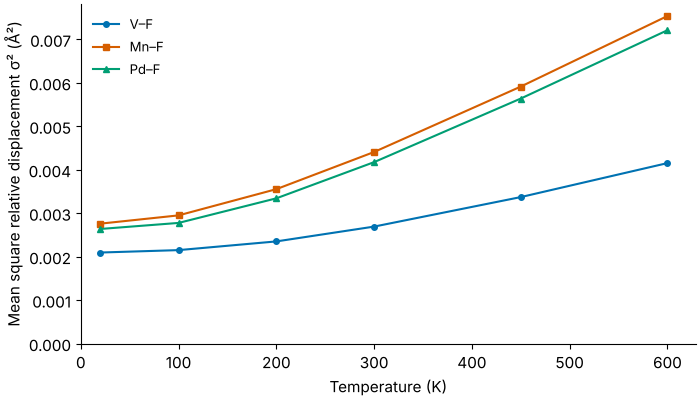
The mean σ² of each kind of near contact in S401. A stiff bond has a small value that rises slowly.

#### Pair distribution

Every pair within 13.5 Å adds a Gaussian of variance σ² at its distance. With ρᵢⱼ(r) the pairs of two elements per Å and per atom, each counted from both of its atoms, ρ the atoms per Å³ and w an element's weight, G(r) = Σ wᵢ·wⱼ·ρᵢⱼ(r)/(⟨w⟩²·r) − 4πr·ρ. Here ρ = 1/13.542. For X-rays w is taken as the atomic number, and for neutrons it is the natural element's scattering length in pymatgen's table. That length is negative for Mn and V, whose pairs with the other elements give negative peaks. At 300 K, in 1/Å²:

| r (Å) | X-rays | neutrons |
| --- | --- | --- |
| 1.20 | −1.11 | −1.11 |
| 1.30 | −1.21 | −1.21 |
| 1.40 | −1.30 | −1.30 |
| 1.50 | −1.39 | −1.39 |
| 1.60 | −1.38 | −1.49 |
| 1.70 | 1.16 | −1.85 |
| 1.80 | 2.07 | −2.53 |
| 1.90 | 1.79 | −2.31 |
| 2.00 | 1.42 | −0.28 |
| 2.10 | 0.90 | −0.34 |
| 2.20 | −0.38 | −1.05 |
| 2.30 | −1.58 | −1.22 |
| 2.40 | −1.29 | 0.90 |
| 2.50 | −0.57 | 3.59 |
| 2.60 | −0.41 | 4.16 |
| 2.70 | −0.75 | 3.05 |
| 2.80 | −1.13 | 1.98 |
| 2.90 | −1.40 | 1.36 |
| 3.00 | −1.64 | 0.77 |
| 3.10 | −1.82 | 0.19 |
| 3.20 | −1.89 | −0.34 |
| 3.30 | −1.73 | −0.73 |
| 3.40 | −1.10 | −0.62 |
| 3.50 | 0.81 | −0.49 |
| 3.60 | 4.20 | −0.85 |
| 3.70 | 4.56 | −0.60 |
| 3.80 | 1.81 | −1.11 |
| 3.90 | −0.01 | −1.44 |
| 4.00 | −0.87 | −1.49 |
| 4.10 | −1.23 | −1.55 |
| 4.20 | −1.14 | −1.30 |
| 4.30 | −0.60 | −1.04 |
| 4.40 | 0.11 | −0.77 |
| 4.50 | 0.62 | −0.40 |
| 4.60 | 0.61 | 0.04 |
| 4.70 | 0.23 | 0.43 |
| 4.80 | 0.07 | 0.83 |
| 4.90 | 0.58 | 1.36 |
| 5.00 | 1.19 | 1.92 |
| 5.10 | 1.20 | 2.29 |
| 5.20 | 1.37 | 2.49 |
| 5.30 | 1.25 | 2.37 |
| 5.40 | 0.48 | 1.63 |
| 5.50 | −0.35 | 0.46 |
| 5.60 | −1.03 | −0.42 |
| 5.70 | −1.41 | −0.85 |
| 5.80 | −1.46 | −1.17 |
| 5.90 | −1.33 | −1.43 |
| 6.00 | −1.14 | −1.52 |
| 6.10 | −0.92 | −1.38 |
| 6.20 | −0.74 | −1.02 |
| 6.30 | −0.69 | −0.67 |
| 6.40 | −0.73 | −0.50 |
| 6.50 | −0.79 | −0.51 |
| 6.60 | −0.85 | −0.62 |
| 6.70 | −0.86 | −0.62 |
| 6.80 | −0.81 | −0.47 |
| 6.90 | −0.65 | −0.16 |
| 7.00 | −0.29 | 0.35 |
| 7.10 | 0.60 | 1.04 |
| 7.20 | 1.91 | 1.70 |
| 7.30 | 2.28 | 1.79 |
| 7.40 | 1.41 | 1.31 |
| 7.50 | 0.51 | 0.84 |
| 7.60 | 0.13 | 0.59 |
| 7.70 | 0.24 | 0.45 |
| 7.80 | 0.74 | 0.31 |
| 7.90 | 1.38 | 0.12 |
| 8.00 | 1.60 | −0.13 |

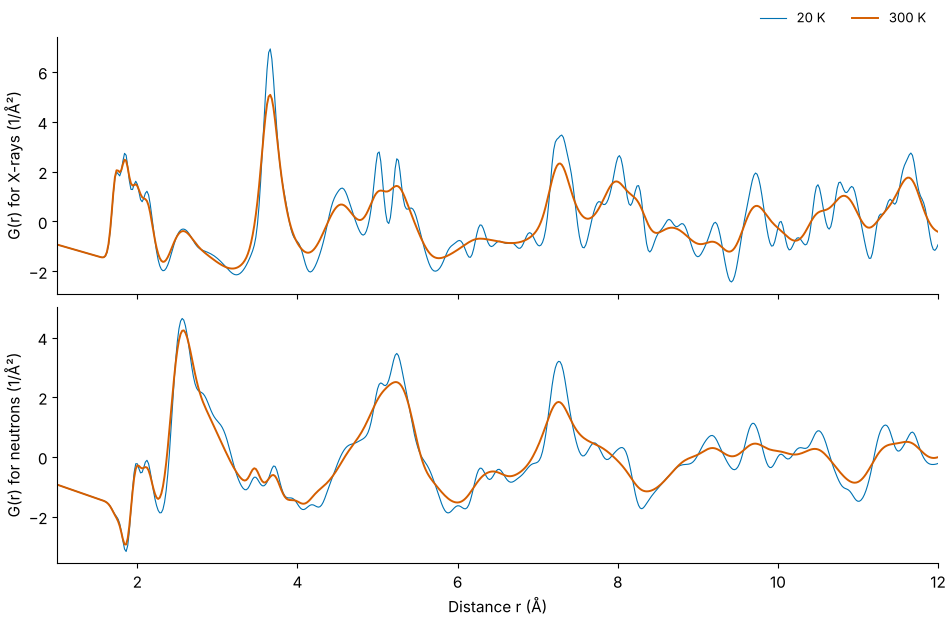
The reduced pair distribution function of S401 at 20 and 300 K, weighted for X-rays and for neutrons. The peaks' widths come from harmonic vibration alone, with no instrument's blur.

#### Kinetic energies and isotopes

An atom's kinetic energy K is half of its share of every mode's energy, and its mean force constant is its mass times its mean square angular frequency. K exceeds the classical 3kT/2 by an amount that, when hot, goes as the force constant over the mass, so among one element's sites the stiffest draws the heavy isotopes most. Modes too soft to count elsewhere are given their classical energy here. For a nominal isotope one unit heavier than the element's mean mass m, whether or not it has one, ln β = (K/kT − 3/2)/(m + 1), to first order in the mass. For the first site below at 300 K that is (47.423/25.852 − 1.5)/(19.00 + 1) = 16.72×10⁻³. Between two phases at equilibrium the difference of their 1000 ln β is the vibrational part of the fractionation, per thousand. In the heaviest elements the nucleus's size matters more.

| Element | Atoms | Nearest neighbour (Å) | K at 20 K (meV) | K at 300 K | K at 600 K | Force constant (N/m) | 1000 ln β at 300 K | At 600 K |
| --- | --- | --- | --- | --- | --- | --- | --- | --- |
| F | 1 | 1.872 | 29.193 | 47.423 | 82.145 | 141 | 16.72 | 4.44 |
| F | 1 | 1.861 | 29.066 | 47.502 | 82.203 | 143 | 16.88 | 4.49 |
| F | 1 | 1.900 | 28.171 | 47.272 | 82.067 | 139 | 16.43 | 4.36 |
| F | 1 | 1.757 | 27.926 | 48.349 | 82.780 | 163 | 18.51 | 5.05 |
| F | 1 | 1.731 | 29.798 | 49.116 | 83.229 | 177 | 20.00 | 5.49 |
| F | 1 | 1.804 | 28.404 | 47.535 | 82.239 | 145 | 16.94 | 4.53 |
| F | 1 | 1.823 | 29.270 | 47.578 | 82.229 | 144 | 17.02 | 4.52 |
| F | 1 | 1.677 | 29.734 | 50.313 | 84.123 | 209 | 22.31 | 6.35 |
| F | 1 | 1.831 | 29.303 | 47.532 | 82.198 | 143 | 16.93 | 4.49 |
| F | 1 | 1.860 | 29.901 | 47.725 | 82.295 | 146 | 17.31 | 4.58 |
| F | 1 | 1.724 | 29.939 | 49.601 | 83.554 | 188 | 20.93 | 5.80 |
| F | 1 | 1.844 | 30.636 | 48.241 | 82.610 | 156 | 18.30 | 4.89 |
| F | 1 | 1.844 | 30.840 | 48.365 | 82.673 | 158 | 18.54 | 4.95 |
| F | 1 | 1.728 | 29.446 | 49.397 | 83.434 | 184 | 20.54 | 5.68 |
| F | 1 | 1.730 | 29.921 | 49.488 | 83.469 | 185 | 20.72 | 5.72 |
| F | 1 | 1.845 | 30.519 | 48.219 | 82.599 | 156 | 18.26 | 4.88 |
| F | 1 | 1.736 | 29.455 | 49.227 | 83.315 | 180 | 20.21 | 5.57 |
| F | 1 | 1.849 | 30.395 | 48.046 | 82.491 | 152 | 17.93 | 4.77 |
| F | 1 | 1.737 | 29.006 | 49.155 | 83.277 | 179 | 20.07 | 5.53 |
| F | 1 | 1.867 | 29.523 | 47.470 | 82.159 | 142 | 16.81 | 4.45 |
| F | 1 | 1.862 | 28.912 | 47.259 | 82.052 | 138 | 16.40 | 4.35 |
| V | 1 | 1.677 | 34.789 | 51.782 | 84.723 | 602 | 9.68 | 2.67 |
| V | 1 | 1.724 | 36.806 | 53.332 | 85.655 | 683 | 10.84 | 3.02 |
| V | 1 | 1.730 | 36.311 | 53.358 | 85.697 | 687 | 10.86 | 3.03 |
| Mn | 1 | 1.861 | 27.978 | 46.891 | 81.853 | 382 | 5.61 | 1.49 |
| Pd | 1 | 2.104 | 15.305 | 41.512 | 78.961 | 239 | 0.98 | 0.25 |
| Pd | 1 | 1.976 | 17.084 | 42.487 | 79.492 | 332 | 1.34 | 0.35 |

### Limits

As a test, six supercells were drawn from the harmonic phonons' own distribution of displacements, with zero-point motion. This is the rms force that the harmonic constants miss in them, as a share of the whole, at the first of 100, 300 and 600 K where it passes 40%. The test's supercell is smaller than the phonons', and has harmonic constants of its own. A large share need not shift an element's mean frequency much.

| T (K) | All atoms of S401 | F | V | Mn | Pd |
| --- | --- | --- | --- | --- | --- |
| 300 | 37% | 41% | 32% | 29% | 28% |
| 600 | 51% | 57% | 43% | 41% | 35% |

The motion is harmonic, so the peaks are symmetric. These values have no error bar of their own. The potential has no spins, so magnetic order, its heat capacity and its coupling to the lattice are left out. In S401 51% of the rms force at 600 K isn't harmonic, so its values at that temperature and above are rough. For F in S401 41% of the rms force isn't harmonic at 300 K, so that element's motion is rough from there. No separate long-range electric term is added to the phonons, so the splitting of longitudinal from transverse optical modes is missing at Γ and rough near it.

## Molecular dynamics of MnV3Pd2F21, polymorph S401

Classical molecular dynamics in a learned interatomic potential, by velocity Verlet with stochastic rescaling of the velocities and of the cell, which sample the constant-temperature, constant-pressure ensemble. It asks whether the structure survives heat, where it melts, and how its atoms move. The nuclei are classical, which overstates the heat capacity and the expansion of light or stiffly bound atoms near room temperature, and understates their motion. The potential has no explicit electrons or spins. The runs last tens of picoseconds in small boxes, so surviving them shows that nothing happens quickly, and says nothing of slow decomposition.

### The box

Relaxed again in the learned potential, the cell has 27 atoms, with a = 5.022, b = 5.240 and c = 13.942 Å, α = 88.6°, β = 85.7° and γ = 89.2°. Its volume is 13.547 Å³ per atom, 2.0% more than in r²SCAN+rVV10. This is the smallest cell with its shortest edges, and all directions below refer to it.

| Atom | Element | x | y | z |
| --- | --- | --- | --- | --- |
| 1 | F | 0.7056 | 0.9738 | 0.0320 |
| 2 | F | 0.3269 | 0.3460 | 0.9741 |
| 3 | F | 0.8876 | 0.2343 | 0.8663 |
| 4 | F | 0.6320 | 0.8752 | 0.8032 |
| 5 | F | 0.3363 | 0.6742 | 0.1843 |
| 6 | F | 0.1150 | 0.1051 | 0.1444 |
| 7 | F | 0.6551 | 0.0835 | 0.6270 |
| 8 | F | 0.4186 | 0.5752 | 0.6047 |
| 9 | F | 0.9758 | 0.1345 | 0.3278 |
| 10 | F | 0.1964 | 0.7053 | 0.3597 |
| 11 | F | 0.4436 | 0.0719 | 0.2686 |
| 12 | F | 0.9918 | 0.4831 | 0.5118 |
| 13 | F | 0.6220 | 0.8018 | 0.4421 |
| 14 | F | 0.8606 | 0.7561 | 0.2350 |
| 15 | F | 0.9129 | 0.4344 | 0.7043 |
| 16 | F | 0.1624 | 0.9488 | 0.5181 |
| 17 | F | 0.4686 | 0.3110 | 0.7769 |
| 18 | F | 0.4660 | 0.3413 | 0.4394 |
| 19 | F | 0.0619 | 0.9836 | 0.7183 |
| 20 | F | 0.8290 | 0.4586 | 0.0390 |
| 21 | F | 0.1990 | 0.8658 | 0.9649 |
| 22 | V | 0.3215 | 0.6352 | 0.4939 |
| 23 | V | 0.1590 | 0.9060 | 0.2495 |
| 24 | V | 0.7662 | 0.1513 | 0.7452 |
| 25 | Mn | 0.0119 | 0.1643 | 0.9973 |
| 26 | Pd | 0.8128 | 0.1380 | 0.4775 |
| 27 | Pd | 0.5181 | 0.6623 | 0.9986 |

It was repeated 3×3×1 times, which gives 243 atoms and a box 13.9 Å wide at its narrowest. The time step was 2 fs, set by the lightest atom.

### Heating until it flows

Three independent runs began at 100 K and were heated at 20 K/ps at zero pressure, with the cell free to change size and shape. The first run's table has every element. Each row is a mean over 2 ps. An element's order is the projection of its 20 strongest Bragg amplitudes on those of the crystal at rest, Re Σ F(hkl) F₀(hkl)* / Σ |F₀(hkl)|². Vibration lowers it gently, and melting takes it to 0. Its move is the mean squared shift, in Å², of its atoms' mean positions since two rows before. The order counts as lost from where its mean over the atoms stays under 0.25, which sliding layers or turning groups can bring about too. The box flows from where every element's move stays over 1.5 Å².

| T (K) | Enthalpy (meV/atom) | V (Å³/atom) | F order | V order | Mn order | Pd order | Mean order | F move | V move | Mn move | Pd move |
| --- | --- | --- | --- | --- | --- | --- | --- | --- | --- | --- | --- |
| 120 | 0.0 | 13.660 | 0.95 | 0.99 | 0.99 | 0.99 | 0.96 | 0.00 | 0.00 | 0.00 | 0.00 |
| 160 | 9.2 | 13.700 | 0.93 | 0.98 | 1.00 | 0.99 | 0.95 | 0.00 | 0.00 | 0.00 | 0.00 |
| 200 | 21.3 | 13.701 | 0.91 | 0.98 | 0.99 | 0.99 | 0.93 | 0.00 | 0.00 | 0.00 | 0.00 |
| 240 | 33.2 | 13.897 | 0.87 | 0.97 | 0.99 | 0.98 | 0.90 | 0.01 | 0.00 | 0.01 | 0.01 |
| 280 | 42.2 | 13.968 | 0.87 | 0.96 | 0.99 | 0.98 | 0.89 | 0.00 | 0.00 | 0.00 | 0.00 |
| 320 | 53.6 | 14.048 | 0.85 | 0.96 | 0.99 | 0.98 | 0.88 | 0.01 | 0.00 | 0.00 | 0.00 |
| 360 | 65.3 | 14.084 | 0.84 | 0.95 | 0.99 | 0.98 | 0.87 | 0.03 | 0.01 | 0.01 | 0.01 |
| 400 | 77.9 | 14.034 | 0.83 | 0.94 | 0.99 | 0.97 | 0.86 | 0.04 | 0.03 | 0.01 | 0.01 |
| 440 | 83.0 | 14.121 | 0.77 | 0.93 | 0.98 | 0.97 | 0.81 | 0.03 | 0.01 | 0.01 | 0.01 |
| 480 | 98.9 | 14.206 | 0.74 | 0.91 | 0.97 | 0.95 | 0.79 | 0.02 | 0.01 | 0.00 | 0.00 |
| 520 | 108.5 | 14.313 | 0.73 | 0.90 | 0.98 | 0.96 | 0.77 | 0.08 | 0.03 | 0.04 | 0.03 |
| 560 | 116.1 | 14.347 | 0.68 | 0.88 | 0.97 | 0.93 | 0.73 | 0.46 | 0.02 | 0.02 | 0.06 |
| 600 | 127.3 | 14.329 | 0.64 | 0.86 | 0.97 | 0.94 | 0.70 | 0.70 | 0.01 | 0.01 | 0.02 |
| 640 | 137.0 | 14.317 | 0.64 | 0.86 | 0.95 | 0.91 | 0.70 | 0.54 | 0.05 | 0.02 | 0.07 |
| 680 | 146.7 | 14.392 | 0.63 | 0.85 | 0.95 | 0.94 | 0.69 | 0.37 | 0.03 | 0.03 | 0.04 |
| 720 | 156.9 | 14.416 | 0.63 | 0.85 | 0.96 | 0.94 | 0.69 | 0.09 | 0.03 | 0.01 | 0.01 |
| 760 | 168.0 | 14.541 | 0.63 | 0.85 | 0.95 | 0.91 | 0.69 | 0.37 | 0.05 | 0.05 | 0.03 |
| 800 | 185.0 | 14.633 | 0.54 | 0.82 | 0.91 | 0.88 | 0.61 | 0.44 | 0.07 | 0.05 | 0.04 |
| 840 | 197.3 | 15.079 | 0.41 | 0.73 | 0.86 | 0.84 | 0.49 | 0.29 | 0.08 | 0.07 | 0.04 |
| 880 | 216.7 | 15.756 | 0.18 | 0.62 | 0.55 | 0.57 | 0.27 | 1.56 | 0.42 | 0.66 | 0.38 |
| 920 | 232.6 | 16.045 | 0.07 | 0.43 | 0.55 | 0.54 | 0.16 | 2.51 | 1.41 | 0.41 | 0.53 |
| 960 | 234.1 | 16.185 | 0.07 | 0.34 | 0.57 | 0.64 | 0.16 | 2.44 | 1.17 | 0.81 | 0.69 |
| 1000 | 243.9 | 16.646 | 0.12 | 0.26 | 0.75 | 0.73 | 0.20 | 3.45 | 1.85 | 0.64 | 0.39 |
| 1040 | 268.5 | 16.772 | 0.04 | 0.27 | 0.70 | 0.69 | 0.14 | 2.65 | 0.98 | 0.29 | 0.44 |
| 1080 | 279.6 | 17.138 | 0.03 | 0.12 | 0.43 | 0.55 | 0.10 | 5.36 | 4.02 | 0.44 | 0.45 |
| 1120 | 295.3 | 17.251 | 0.02 | 0.16 | 0.36 | 0.47 | 0.08 | 4.43 | 2.63 | 1.04 | 0.58 |
| 1160 | 308.5 | 17.233 | 0.03 | 0.20 | 0.67 | 0.46 | 0.11 | 4.41 | 1.87 | 3.83 | 2.88 |
| 1200 | 302.5 | 17.623 | 0.02 | 0.21 | 0.13 | 0.38 | 0.07 | 5.95 | 2.26 | 10.63 | 5.71 |
| 1240 | 334.6 | 18.707 | 0.04 | 0.23 | 0.24 | 0.44 | 0.10 | 5.32 | 3.84 | 2.26 | 1.43 |
| 1280 | 334.3 | 19.103 | -0.01 | -0.03 | 0.23 | 0.16 | 0.01 | 8.04 | 6.62 | 1.90 | 4.10 |
| 1320 | 366.9 | 19.767 | 0.02 | -0.02 | 0.24 | 0.05 | 0.03 | 6.25 | 4.94 | 1.26 | 3.92 |
| 1360 | 380.9 | 19.979 | -0.01 | -0.02 | 0.23 | 0.05 | 0.00 | 7.27 | 6.67 | 1.69 | 1.52 |
| 1400 | 415.5 | 20.301 | 0.01 | -0.01 | 0.35 | 0.13 | 0.03 | 12.32 | 12.12 | 4.15 | 3.30 |
| 1440 | 416.6 | 21.152 | 0.00 | -0.01 | 0.25 | 0.13 | 0.02 | 17.22 | 14.28 | 11.88 | 7.92 |
| 1480 | 420.8 | 22.153 | 0.00 | 0.00 | 0.23 | 0.11 | 0.01 | 16.08 | 12.98 | 7.53 | 6.72 |
| 1520 | 442.7 | 23.247 | 0.00 | 0.01 | 0.06 | 0.08 | 0.01 | 21.48 | 20.28 | 7.34 | 11.10 |
| 1560 | 455.3 | 24.208 | -0.01 | -0.01 | 0.09 | -0.01 | 0.00 | 25.87 | 24.04 | 11.41 | 19.07 |
| 1600 | 472.5 | 25.222 | -0.01 | 0.02 | 0.06 | 0.03 | 0.00 | 39.33 | 40.52 | 30.84 | 25.33 |

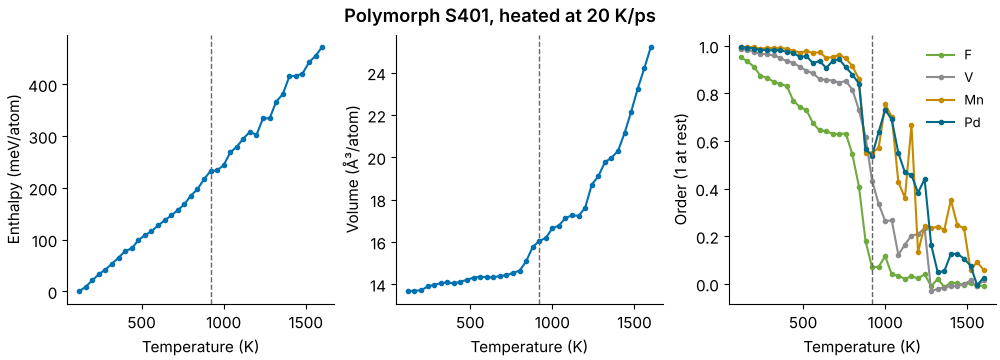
The enthalpy (from the first point), volume and each element's order as polymorph S401 is heated at 20 K/ps in the learned potential. The dashed line, at 920 K, is where the order's mean over the atoms falls under 0.25 for good.

Heated at 20 K/ps, the crystal lost its order at about 920 K, and all its atoms flowed from about 1360 K.

Another run, with the order's mean over the atoms, and the least move among the elements:

| T (K) | Enthalpy (meV/atom) | V (Å³/atom) | Mean order | Move |
| --- | --- | --- | --- | --- |
| 120 | 0.0 | 13.660 | 0.96 | 0.00 |
| 160 | 10.0 | 13.746 | 0.95 | 0.00 |
| 200 | 22.1 | 13.743 | 0.94 | 0.00 |
| 240 | 32.4 | 13.802 | 0.91 | 0.00 |
| 280 | 43.4 | 13.793 | 0.90 | 0.00 |
| 320 | 54.8 | 13.936 | 0.81 | 0.00 |
| 360 | 63.7 | 14.006 | 0.69 | 0.03 |
| 400 | 72.1 | 14.030 | 0.65 | 0.01 |
| 440 | 85.2 | 14.145 | 0.54 | 0.04 |
| 480 | 89.8 | 14.270 | 0.50 | 0.02 |
| 520 | 102.8 | 14.337 | 0.44 | 0.03 |
| 560 | 114.5 | 14.431 | 0.40 | 0.02 |
| 600 | 120.1 | 14.394 | 0.43 | 0.01 |
| 640 | 136.8 | 14.418 | 0.41 | 0.02 |
| 680 | 148.8 | 14.538 | 0.39 | 0.01 |
| 720 | 164.9 | 14.647 | 0.35 | 0.04 |
| 760 | 171.4 | 14.510 | 0.40 | 0.02 |
| 800 | 177.9 | 14.903 | 0.35 | 0.05 |
| 840 | 192.4 | 14.925 | 0.34 | 0.01 |
| 880 | 196.3 | 14.648 | 0.37 | 0.02 |
| 920 | 226.3 | 15.103 | 0.33 | 0.02 |
| 960 | 237.5 | 15.406 | 0.29 | 0.05 |
| 1000 | 247.7 | 15.454 | 0.26 | 0.07 |
| 1040 | 266.4 | 15.945 | 0.23 | 0.05 |
| 1080 | 274.5 | 16.049 | 0.20 | 0.25 |
| 1120 | 290.1 | 16.474 | 0.17 | 0.13 |
| 1160 | 306.8 | 16.423 | 0.15 | 0.08 |
| 1200 | 315.8 | 16.530 | 0.16 | 0.13 |
| 1240 | 348.9 | 16.978 | 0.13 | 0.46 |
| 1280 | 361.5 | 18.138 | 0.03 | 1.69 |
| 1320 | 384.3 | 19.142 | 0.01 | 6.13 |
| 1360 | 397.8 | 19.552 | 0.00 | 4.80 |
| 1400 | 424.2 | 19.759 | -0.01 | 4.70 |
| 1440 | 445.3 | 20.529 | 0.00 | 6.48 |
| 1480 | 444.0 | 21.868 | 0.00 | 6.69 |

Another run, with the order's mean over the atoms, and the least move among the elements:

| T (K) | Enthalpy (meV/atom) | V (Å³/atom) | Mean order | Move |
| --- | --- | --- | --- | --- |
| 120 | 0.0 | 13.636 | 0.96 | 0.00 |
| 160 | 9.3 | 13.725 | 0.95 | 0.00 |
| 200 | 20.8 | 13.745 | 0.95 | 0.00 |
| 240 | 28.9 | 13.870 | 0.92 | 0.00 |
| 280 | 42.8 | 13.859 | 0.91 | 0.00 |
| 320 | 50.4 | 13.904 | 0.90 | 0.00 |
| 360 | 67.7 | 13.923 | 0.88 | 0.01 |
| 400 | 74.8 | 14.139 | 0.81 | 0.03 |
| 440 | 82.2 | 14.221 | 0.76 | 0.05 |
| 480 | 90.0 | 14.219 | 0.77 | 0.01 |
| 520 | 104.5 | 14.231 | 0.72 | 0.03 |
| 560 | 108.4 | 14.163 | 0.72 | 0.02 |
| 600 | 123.7 | 14.246 | 0.72 | 0.02 |
| 640 | 129.7 | 14.242 | 0.70 | 0.03 |
| 680 | 148.4 | 14.310 | 0.68 | 0.02 |
| 720 | 161.5 | 14.304 | 0.72 | 0.01 |
| 760 | 165.9 | 14.562 | 0.66 | 0.04 |
| 800 | 187.3 | 14.851 | 0.61 | 0.07 |
| 840 | 198.9 | 15.110 | 0.51 | 0.13 |
| 880 | 208.2 | 15.635 | 0.32 | 0.26 |
| 920 | 224.4 | 16.249 | 0.22 | 0.15 |
| 960 | 235.6 | 16.453 | 0.14 | 1.05 |
| 1000 | 252.8 | 16.465 | 0.14 | 0.38 |
| 1040 | 260.2 | 16.222 | 0.17 | 0.81 |
| 1080 | 264.1 | 16.724 | 0.09 | 0.48 |
| 1120 | 276.2 | 17.404 | 0.14 | 0.39 |
| 1160 | 293.7 | 17.632 | 0.08 | 0.67 |
| 1200 | 308.1 | 18.134 | 0.08 | 2.14 |
| 1240 | 331.3 | 19.148 | 0.06 | 5.75 |
| 1280 | 358.1 | 19.374 | 0.09 | 2.01 |
| 1320 | 367.4 | 19.684 | 0.10 | 2.69 |
| 1360 | 388.5 | 20.250 | 0.07 | 4.72 |
| 1400 | 401.5 | 20.453 | 0.08 | 6.29 |
| 1440 | 415.5 | 20.445 | 0.04 | 4.35 |
| 1480 | 451.3 | 21.164 | 0.02 | 6.03 |
| 1520 | 442.8 | 22.108 | 0.00 | 11.47 |
| 1560 | 467.4 | 22.718 | 0.00 | 17.28 |
| 1600 | 477.8 | 22.939 | -0.01 | 12.42 |

Read in the same way, the runs give:

| Run | Order lost (K) | Flows (K) |
| --- | --- | --- |
| 1 | 920 | 1360 |
| 2 | 1040 | 1280 |
| 3 | 920 | 1200 |

Over 3 independent heating runs the order was lost at 960 ± 40 K. That error is the runs' scatter, and leaves out the potential's own. It is the standard error of the mean, or half the step between rows if that is larger.

The crystal was to be compared with its melt at 1000 K, but by itself it had lost most of its order at 650 K, so those runs are set aside. So there is no melting point, and the heating gives only an upper bound on where this structure survives.

### Runs at fixed temperatures

Independent runs began from the crystal at rest. Each settled for 10 ps and was measured for 20 ps at zero pressure, and then ran for 20 ps in its mean cell with a weak thermostat, so that the vibrations are undisturbed. The temperatures were chosen from the runs above. The enthalpy is measured from the crystal at rest, and errors are from five blocks.

| T set (K) | T found (K) | Enthalpy (meV/atom) | V (Å³/atom) | a (Å) | b (Å) | c (Å) | α (°) | β (°) | γ (°) |
| --- | --- | --- | --- | --- | --- | --- | --- | --- | --- |
| 300 | 298 | 75.8 ± 0.6 | 13.989 ± 0.016 | 5.211 ± 0.008 | 5.308 ± 0.010 | 13.798 ± 0.043 | 85.08 ± 0.23 | 83.42 ± 0.05 | 89.40 ± 0.08 |
| 400 | 403 | 103.3 ± 0.6 | 14.108 ± 0.011 | 5.247 ± 0.011 | 5.321 ± 0.013 | 13.814 ± 0.034 | 84.25 ± 0.51 | 83.30 ± 0.61 | 89.42 ± 0.13 |
| 525 | 532 | 139.1 ± 1.0 | 14.389 ± 0.043 | 5.279 ± 0.011 | 5.279 ± 0.016 | 14.076 ± 0.050 | 96.21 ± 0.87 | 85.83 ± 0.27 | 88.99 ± 0.14 |
| 650 | 646 | 178.4 ± 2.8 | 15.125 ± 0.203 | 5.247 ± 0.014 | 5.255 ± 0.014 | 14.862 ± 0.195 | 87.22 ± 0.19 | 86.39 ± 0.57 | 89.33 ± 0.18 |
| 750 | 739 | 197.9 ± 0.9 | 14.749 ± 0.065 | 5.273 ± 0.011 | 5.323 ± 0.012 | 14.387 ± 0.054 | 98.03 ± 0.53 | 85.74 ± 0.71 | 88.84 ± 0.21 |

A run that is still changing shows a drift. These are successive tenths of each measured stretch, as the enthalpy in meV per atom and V in Å³ per atom.

| Tenth | 300 K | 400 K | 525 K | 650 K | 750 K |
| --- | --- | --- | --- | --- | --- |
| 1 | 76.7, 14.017 | 108.3, 14.129 | 140.9, 14.528 | 176.2, 14.727 | 198.2, 14.660 |
| 2 | 78.1, 14.007 | 101.9, 14.075 | 141.2, 14.382 | 171.2, 14.810 | 199.9, 14.799 |
| 3 | 74.6, 13.994 | 102.0, 14.164 | 139.1, 14.439 | 172.9, 14.806 | 200.0, 14.735 |
| 4 | 75.9, 13.930 | 104.0, 14.114 | 133.8, 14.518 | 175.3, 14.715 | 201.6, 14.826 |
| 5 | 76.0, 13.942 | 104.1, 14.129 | 140.0, 14.310 | 177.6, 14.896 | 197.9, 14.592 |
| 6 | 72.9, 13.941 | 102.7, 14.017 | 143.1, 14.206 | 172.5, 15.088 | 196.4, 14.437 |
| 7 | 75.4, 14.021 | 99.1, 14.096 | 138.0, 14.473 | 177.5, 15.229 | 194.0, 14.796 |
| 8 | 78.9, 14.026 | 108.1, 14.106 | 138.4, 14.398 | 183.6, 15.272 | 197.7, 14.834 |
| 9 | 74.5, 14.020 | 103.5, 14.174 | 134.6, 14.307 | 183.7, 15.613 | 200.3, 15.027 |
| 10 | 74.7, 13.997 | 99.4, 14.073 | 142.1, 14.323 | 193.5, 16.090 | 193.1, 14.789 |

Straight lines were put through the runs at 300, 400 and 525 K. They take the two coldest runs, and further ones for as long as the framework stands, no element diffuses and the relaxed frame stays within 3 meV per atom of the coldest's (below). A line's slope is Σ (T − T̄) y / Σ (T − T̄)², where T is the temperature found and Σ (T − T̄)² = 27474 K². With y = ln V, the volume's expansion is 3.337/27474 = 121 ± 21 × 10⁻⁶/K. The same for a, b and c gives 55 ± 11, -25 ± 24 and 88 ± 38 × 10⁻⁶/K. With y the enthalpy in meV, the heat capacity is 7444/27474 = 0.2710 meV/K per atom, or 3.14 ± 0.06 k. The errors are from the blocks' errors, or from the points' scatter about the line where that is larger. These are means over that range with classical nuclei, and a classical harmonic crystal has exactly 3 k. Here F's order falls from 0.80 to 0.30, so the slopes need not be those of the undisturbed crystal at 300 K.

### Whether it survives

The last frame of each run was relaxed at 0 K, cell and all. A crystal that only vibrated returns to its starting energy, one that gathered defects ends above it, and an end below it is a lower structure or distortion that this box can hold. The framework counts as standing if the order's mean over the atoms is over 0.2 and some element's is over 0.3.

| T (K) | F order | V order | Mn order | Pd order | Mean order | Relaxed energy (meV/atom) | Relaxed V (Å³/atom) | Atoms off their sites |
| --- | --- | --- | --- | --- | --- | --- | --- | --- |
| 300 | 0.80 | 0.94 | 0.90 | 0.85 | 0.82 | -3.0 | 13.685 | 3 F |
| 400 | 0.74 | 0.92 | 0.90 | 0.84 | 0.77 | -3.3 | 13.643 | 5 F |
| 525 | 0.30 | 0.82 | 0.83 | 0.78 | 0.41 | -1.2 | 13.688 | 85 F, 1 V, 1 Pd |
| 650 | 0.02 | 0.31 | 0.24 | 0.36 | 0.09 | 2.4 | 14.626 | 173 F, 25 V, 9 Mn, 18 Pd |
| 750 | 0.26 | 0.76 | 0.84 | 0.77 | 0.37 | 0.5 | 13.733 | 65 F, 1 Pd |

The framework stood for 50 ps at 300, 400, 525 and 750 K. It lost most or all of its order at 650 K, whether by melting, by groups that turn or slide, or by a change of structure. That from 400 K ended 3.3 meV per atom below the starting structure, with 5 atoms more than 0.7 Å from any starting site of their element, and 300 and 525 K gave a lower state too. That from 650 K ended 2.4 meV per atom above the starting structure, with 225 atoms more than 0.7 Å from any starting site of their element, and 750 K gave a higher state too. F changed place at 525 and 750 K without travelling far, whether by hops, by groups that turn or by a part that slid.

Lost order needn't be melting: an element whose atoms stay, or that keeps a reflection well above chance (2/√atoms), is still ordered, as when groups turn or layers or chains slide. Its size is the Bragg amplitude per atom, at most 1, over three frames from the last fifth of the run, and only reflections over chance or 0.5 at rest are searched.

| T (K) | element | atoms | beyond 2 Å | beyond 6 Å | its strongest reflection | at rest | at the end | chance can give |
| --- | --- | --- | --- | --- | --- | --- | --- | --- |
| 650 | F | 189 | 78 | 3 | 2 0 -2 | 0.23 | 0.26 | 0.15 |
| 650 | V | 27 | 8 | 0 | 0 0 4 | 1.00 | 0.73 | 0.38 |
| 650 | Mn | 9 | 0 | 0 | 0 0 1 | 1.00 | 0.99 | 0.67 |
| 650 | Pd | 18 | 2 | 0 | 1 0 1 | 0.76 | 0.98 | 0.47 |

### Thermal motion

The atoms' paths were followed over the last 40 ps of each run.

The mean squared displacement of F, in Å²:

| Time (ps) | 300 K | 400 K | 525 K | 650 K | 750 K |
| --- | --- | --- | --- | --- | --- |
| 0.05 | 0.051 | 0.070 | 0.095 | 0.120 | 0.136 |
| 0.10 | 0.103 | 0.139 | 0.198 | 0.254 | 0.284 |
| 0.15 | 0.145 | 0.195 | 0.292 | 0.386 | 0.423 |
| 0.25 | 0.186 | 0.254 | 0.429 | 0.604 | 0.628 |
| 0.45 | 0.172 | 0.234 | 0.536 | 0.872 | 0.824 |
| 0.75 | 0.140 | 0.189 | 0.557 | 1.076 | 0.900 |
| 1.35 | 0.152 | 0.208 | 0.582 | 1.357 | 1.052 |
| 2.30 | 0.157 | 0.217 | 0.685 | 1.746 | 1.311 |
| 4.00 | 0.162 | 0.224 | 0.806 | 2.307 | 1.741 |
| 6.00 | 0.175 | 0.230 | 0.929 | 2.900 | 2.095 |
| 8.00 | 0.177 | 0.237 | 1.032 | 3.423 | 2.354 |
| 10.00 | 0.183 | 0.234 | 1.090 | 3.897 | 2.576 |
| 12.00 | 0.184 | 0.258 | 1.161 | 4.351 | 2.675 |
| 14.00 | 0.198 | 0.246 | 1.217 | 4.970 | 2.849 |
| 16.00 | 0.186 | 0.256 | 1.305 | 5.417 | 2.914 |

The mean squared displacement of V, in Å²:

| Time (ps) | 300 K | 400 K | 525 K | 650 K | 750 K |
| --- | --- | --- | --- | --- | --- |
| 0.05 | 0.016 | 0.022 | 0.031 | 0.041 | 0.044 |
| 0.10 | 0.035 | 0.049 | 0.068 | 0.090 | 0.096 |
| 0.15 | 0.060 | 0.084 | 0.117 | 0.158 | 0.167 |
| 0.25 | 0.096 | 0.134 | 0.194 | 0.279 | 0.283 |
| 0.45 | 0.097 | 0.134 | 0.232 | 0.429 | 0.367 |
| 0.75 | 0.064 | 0.087 | 0.213 | 0.524 | 0.332 |
| 1.35 | 0.075 | 0.104 | 0.194 | 0.616 | 0.337 |
| 2.30 | 0.078 | 0.110 | 0.210 | 0.762 | 0.343 |
| 4.00 | 0.082 | 0.115 | 0.215 | 0.967 | 0.367 |
| 6.00 | 0.089 | 0.118 | 0.230 | 1.249 | 0.377 |
| 8.00 | 0.088 | 0.121 | 0.214 | 1.553 | 0.361 |
| 10.00 | 0.092 | 0.119 | 0.223 | 1.797 | 0.384 |
| 12.00 | 0.092 | 0.132 | 0.235 | 2.047 | 0.361 |
| 14.00 | 0.097 | 0.123 | 0.232 | 2.504 | 0.412 |
| 16.00 | 0.091 | 0.130 | 0.233 | 2.895 | 0.407 |

The mean squared displacement of Mn, in Å²:

| Time (ps) | 300 K | 400 K | 525 K | 650 K | 750 K |
| --- | --- | --- | --- | --- | --- |
| 0.05 | 0.019 | 0.025 | 0.035 | 0.047 | 0.051 |
| 0.10 | 0.040 | 0.053 | 0.070 | 0.094 | 0.104 |
| 0.15 | 0.052 | 0.069 | 0.094 | 0.131 | 0.144 |
| 0.25 | 0.066 | 0.086 | 0.128 | 0.188 | 0.192 |
| 0.45 | 0.063 | 0.080 | 0.144 | 0.247 | 0.224 |
| 0.75 | 0.055 | 0.072 | 0.158 | 0.310 | 0.242 |
| 1.35 | 0.055 | 0.072 | 0.131 | 0.360 | 0.203 |
| 2.30 | 0.061 | 0.079 | 0.139 | 0.433 | 0.235 |
| 4.00 | 0.066 | 0.081 | 0.146 | 0.562 | 0.240 |
| 6.00 | 0.084 | 0.084 | 0.152 | 0.737 | 0.247 |
| 8.00 | 0.084 | 0.089 | 0.162 | 0.920 | 0.230 |
| 10.00 | 0.083 | 0.086 | 0.132 | 1.084 | 0.242 |
| 12.00 | 0.087 | 0.086 | 0.154 | 1.201 | 0.223 |
| 14.00 | 0.111 | 0.091 | 0.165 | 1.389 | 0.254 |
| 16.00 | 0.085 | 0.084 | 0.155 | 1.725 | 0.278 |

The mean squared displacement of Pd, in Å²:

| Time (ps) | 300 K | 400 K | 525 K | 650 K | 750 K |
| --- | --- | --- | --- | --- | --- |
| 0.05 | 0.015 | 0.020 | 0.027 | 0.034 | 0.039 |
| 0.10 | 0.039 | 0.050 | 0.070 | 0.087 | 0.101 |
| 0.15 | 0.056 | 0.072 | 0.103 | 0.127 | 0.148 |
| 0.25 | 0.066 | 0.087 | 0.126 | 0.169 | 0.189 |
| 0.45 | 0.066 | 0.083 | 0.134 | 0.223 | 0.213 |
| 0.75 | 0.056 | 0.072 | 0.138 | 0.274 | 0.222 |
| 1.35 | 0.056 | 0.073 | 0.124 | 0.315 | 0.195 |
| 2.30 | 0.060 | 0.077 | 0.128 | 0.374 | 0.215 |
| 4.00 | 0.065 | 0.081 | 0.136 | 0.448 | 0.221 |
| 6.00 | 0.072 | 0.083 | 0.135 | 0.586 | 0.226 |
| 8.00 | 0.072 | 0.088 | 0.142 | 0.691 | 0.221 |
| 10.00 | 0.069 | 0.080 | 0.127 | 0.787 | 0.204 |
| 12.00 | 0.074 | 0.098 | 0.147 | 0.898 | 0.212 |
| 14.00 | 0.094 | 0.093 | 0.149 | 1.067 | 0.238 |
| 16.00 | 0.076 | 0.086 | 0.132 | 1.243 | 0.220 |

U is the variance of an atom's position along one direction, for the atoms that kept to one site, with their mean position over each picosecond within 1 Å of it, and B = 8π²U is the thermal factor that diffraction would measure. Their errors are from the scatter among copies of one site, and from how far the run was off its temperature, and are doubled, since the copies don't move independently. The counts and the furthest move compare an atom's mean position in the last picosecond with that in the first, so they leave out vibration and fast turning. D is a sixth of the slope of the mean squared displacement, between a tenth and four tenths of the run. It is resolved if it's over three times its error, from resampling the atoms, and ten atoms went beyond 2 Å, or if it's over twice its error and five went beyond 6 Å. The element then diffuses if two went beyond 6 Å, and otherwise D is an upper limit. Short of that, it changes place if any atom went beyond 2 Å, and strays if over a quarter of its atoms didn't keep to one site. Otherwise it vibrates, off its site if half its atoms ended over 0.5 Å from any. The box counts as shifted if a fifth of every element went beyond 2 Å, or lay off its sites once relaxed (half, if that changed the energy by over 1.5 meV per atom). U and B are then upper limits, and only an element that went half as far again as any other gets a D. A run that lost its order gets no D, which would not be this crystal's.

| T (K) | Element | Atoms | Kept one site | Median from a site (Å) | U (Å²) | B (Å²) | Over 2 Å | Over 6 Å | Furthest (Å) | D (cm²/s) | Verdict |
| --- | --- | --- | --- | --- | --- | --- | --- | --- | --- | --- | --- |
| 300 | F | 189 | 187 | 0.34 | 0.0293 ± 0.0011 | 2.31 ± 0.08 | 0 | 0 | 1.1 | not resolved | vibrates |
| 300 | V | 27 | 27 | 0.17 | 0.0146 ± 0.0012 | 1.15 ± 0.10 | 0 | 0 | 0.7 | not resolved | vibrates |
| 300 | Mn | 9 | 9 | 0.50 | 0.0130 ± 0.0005 | 1.02 ± 0.04 | 0 | 0 | 0.4 | not resolved | vibrates off its site |
| 300 | Pd | 18 | 18 | 0.39 | 0.0119 ± 0.0006 | 0.94 ± 0.04 | 0 | 0 | 0.4 | not resolved | vibrates |
| 400 | F | 189 | 181 | 0.38 | 0.0381 ± 0.0009 | 3.01 ± 0.07 | 0 | 0 | 1.2 | not resolved | vibrates |
| 400 | V | 27 | 27 | 0.19 | 0.0198 ± 0.0010 | 1.56 ± 0.08 | 0 | 0 | 0.6 | not resolved | vibrates |
| 400 | Mn | 9 | 9 | 0.53 | 0.0136 ± 0.0005 | 1.08 ± 0.04 | 0 | 0 | 0.3 | not resolved | vibrates off its site |
| 400 | Pd | 18 | 18 | 0.40 | 0.0134 ± 0.0006 | 1.06 ± 0.04 | 0 | 0 | 0.3 | not resolved | vibrates |
| 525 | F | 189 | 86 | 0.66 | 0.0556 ± 0.0020 | 4.39 ± 0.15 | 29 | 0 | 3.7 | at most 6.55e-7 ± 1.03e-7 | changes place |
| 525 | V | 27 | 27 | 0.31 | 0.0386 ± 0.0021 | 3.05 ± 0.16 | 0 | 0 | 0.8 | not resolved | vibrates |
| 525 | Mn | 9 | 9 | 0.65 | 0.0246 ± 0.0011 | 1.94 ± 0.09 | 0 | 0 | 0.3 | not resolved | vibrates off its site |
| 525 | Pd | 18 | 18 | 0.55 | 0.0229 ± 0.0011 | 1.81 ± 0.09 | 0 | 0 | 0.5 | not resolved | vibrates off its site |
| 650 | F | 189 | 2 | 1.21 | none | none | 78 | 3 | 6.8 | not given | order lost |
| 650 | V | 27 | 6 | 1.07 | at most 0.0763 | at most 6.03 | 8 | 0 | 4.7 | not given | order lost |
| 650 | Mn | 9 | 0 | 1.74 | none | none | 0 | 0 | 2.0 | not given | order lost |
| 650 | Pd | 18 | 1 | 1.40 | none | none | 2 | 0 | 2.2 | not given | order lost |
| 750 | F | 189 | 51 | 0.70 | 0.0742 ± 0.0033 | 5.86 ± 0.26 | 52 | 0 | 3.8 | at most 1.59e-6 ± 1.72e-7 | changes place |
| 750 | V | 27 | 23 | 0.38 | 0.0566 ± 0.0039 | 4.47 ± 0.31 | 0 | 0 | 0.7 | not resolved | vibrates |
| 750 | Mn | 9 | 9 | 0.67 | 0.0376 ± 0.0023 | 2.97 ± 0.18 | 0 | 0 | 0.4 | not resolved | vibrates off its site |
| 750 | Pd | 18 | 17 | 0.62 | 0.0348 ± 0.0021 | 2.75 ± 0.17 | 0 | 0 | 1.3 | not resolved | vibrates off its site |

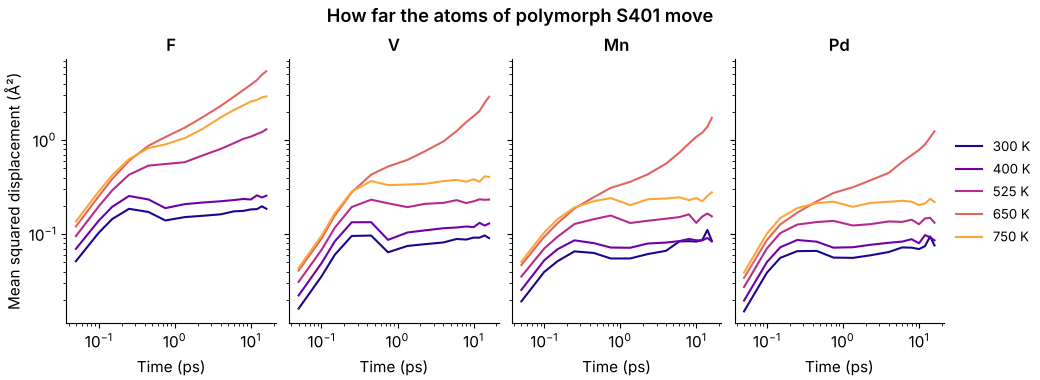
Each element's mean squared displacement against time in polymorph S401, with no defects put in. A level line is bounded motion, such as vibration or a group's turning, and one that keeps rising is hopping, diffusion or the sliding of layers or chains, or, in a run that lost its order, flow.

### Radial distributions

g(r) is the density of one element's atoms at a distance r from another's, over their mean density. It was gathered in the mean cell in steps of 0.05 Å, and is printed in steps of 0.1 Å from the first that isn't empty.

At 300 K:

| r (Å) | F–F | F–V | F–Mn | F–Pd | V–V | V–Mn | V–Pd | Mn–Mn | Mn–Pd | Pd–Pd |
| --- | --- | --- | --- | --- | --- | --- | --- | --- | --- | --- |
| 1.65 | 0 | 3.00 | 0 | 0 | 0 | 0 | 0 | 0 | 0 | 0 |
| 1.75 | 0 | 10.96 | 3.37 | 0 | 0 | 0 | 0 | 0 | 0 | 0 |
| 1.85 | 0 | 8.71 | 12.03 | 0.06 | 0 | 0 | 0 | 0 | 0 | 0 |
| 1.95 | 0 | 2.93 | 1.98 | 1.32 | 0 | 0 | 0 | 0 | 0 | 0 |
| 2.05 | 0 | 0.61 | 1.52 | 4.65 | 0 | 0 | 0 | 0 | 0 | 0 |
| 2.15 | 0 | 0.14 | 1.52 | 7.56 | 0 | 0 | 0 | 0 | 0 | 0 |
| 2.25 | 0.08 | 0.03 | 1.15 | 3.13 | 0 | 0 | 0 | 0 | 0 | 0 |
| 2.35 | 0.72 | 0 | 0.80 | 0.89 | 0 | 0 | 0 | 0 | 0 | 0 |
| 2.45 | 2.17 | 0 | 0.37 | 0.28 | 0 | 0 | 0 | 0 | 0 | 0 |
| 2.55 | 2.98 | 0 | 0.13 | 0.16 | 0 | 0 | 0 | 0 | 0 | 0 |
| 2.65 | 2.60 | 0 | 0.04 | 0.12 | 0 | 0 | 0 | 0 | 0 | 0 |
| 2.75 | 1.80 | 0 | 0 | 0.12 | 0 | 0 | 0 | 0 | 0 | 0 |
| 2.85 | 1.56 | 0 | 0 | 0.07 | 0 | 0 | 0 | 0 | 0 | 0 |
| 2.95 | 1.52 | 0 | 0 | 0.04 | 0 | 0 | 0 | 0 | 0 | 0 |
| 3.05 | 1.41 | 0 | 0.01 | 0.05 | 0 | 0 | 0 | 0 | 0 | 0 |
| 3.15 | 1.23 | 0.01 | 0.04 | 0.09 | 0 | 0 | 0 | 0 | 0 | 0 |
| 3.25 | 1.02 | 0.06 | 0.13 | 0.23 | 0 | 0 | 0 | 0 | 0 | 0 |
| 3.35 | 0.88 | 0.15 | 0.23 | 0.50 | 0 | 0 | 0 | 0 | 0 | 0 |
| 3.45 | 0.86 | 0.34 | 0.37 | 0.98 | 0 | 0 | 0.13 | 0 | 0.39 | 0 |
| 3.55 | 0.79 | 0.62 | 0.58 | 1.54 | 0 | 0.07 | 1.67 | 0 | 3.69 | 0 |
| 3.65 | 0.95 | 1.12 | 0.88 | 2.09 | 0.34 | 0.78 | 6.47 | 0 | 15.21 | 0 |
| 3.75 | 0.68 | 1.64 | 1.38 | 1.94 | 1.77 | 3.33 | 10.14 | 0 | 15.25 | 0 |
| 3.85 | 0.46 | 1.92 | 1.62 | 1.55 | 2.02 | 4.33 | 6.96 | 0 | 7.26 | 0 |
| 3.95 | 0.45 | 1.88 | 1.62 | 1.01 | 0.45 | 3.03 | 2.06 | 0 | 1.51 | 0 |
| 4.05 | 0.48 | 1.50 | 1.41 | 0.87 | 0.01 | 1.41 | 0.55 | 0 | 0.12 | 0 |
| 4.15 | 0.57 | 1.25 | 1.32 | 0.92 | 0.02 | 0.34 | 0.17 | 0 | 0 | 0 |
| 4.25 | 0.69 | 1.03 | 1.18 | 1.02 | 0 | 0.10 | 0.06 | 0 | 0 | 0 |
| 4.35 | 0.71 | 1.00 | 1.36 | 1.22 | 0.01 | 0 | 0.04 | 0 | 0 | 0 |
| 4.45 | 0.77 | 1.20 | 1.74 | 1.57 | 0.06 | 0 | 0.01 | 0 | 0 | 0 |
| 4.55 | 0.83 | 1.37 | 1.86 | 1.72 | 0.22 | 0.02 | 0.06 | 0 | 0 | 0 |
| 4.65 | 0.92 | 1.57 | 1.99 | 1.54 | 0.47 | 0.27 | 0.24 | 0 | 0 | 0 |
| 4.75 | 1.01 | 1.44 | 1.47 | 1.20 | 0.99 | 0.56 | 0.44 | 0 | 0 | 0 |
| 4.85 | 1.10 | 1.25 | 0.95 | 0.96 | 1.57 | 0.99 | 0.73 | 0.11 | 0 | 0.10 |
| 4.95 | 1.23 | 0.96 | 0.61 | 0.76 | 2.01 | 1.25 | 0.86 | 0.87 | 0 | 0.34 |
| 5.05 | 1.41 | 0.75 | 0.41 | 0.60 | 2.87 | 1.30 | 0.93 | 3.66 | 0 | 1.90 |
| 5.15 | 1.54 | 0.66 | 0.27 | 0.49 | 3.94 | 1.54 | 0.95 | 8.65 | 0 | 4.31 |
| 5.25 | 1.62 | 0.58 | 0.28 | 0.53 | 4.76 | 1.59 | 0.90 | 14.01 | 0 | 6.81 |
| 5.35 | 1.60 | 0.54 | 0.32 | 0.82 | 4.15 | 1.38 | 1.06 | 10.97 | 0 | 5.73 |
| 5.45 | 1.40 | 0.61 | 0.47 | 1.17 | 3.09 | 1.38 | 1.20 | 4.32 | 0 | 2.09 |
| 5.55 | 1.19 | 0.63 | 0.72 | 1.11 | 2.42 | 1.06 | 1.18 | 0.70 | 0 | 0.42 |
| 5.65 | 1.02 | 0.69 | 1.02 | 0.81 | 1.38 | 0.77 | 1.00 | 0.17 | 0 | 0.03 |
| 5.75 | 0.88 | 0.94 | 1.27 | 0.69 | 0.79 | 0.64 | 0.88 | 0 | 0 | 0 |
| 5.85 | 0.81 | 1.12 | 1.17 | 0.74 | 0.31 | 0.64 | 0.64 | 0 | 0 | 0 |
| 5.95 | 0.76 | 1.14 | 0.72 | 0.77 | 0.07 | 0.42 | 0.40 | 0 | 0 | 0 |

At 400 K:

| r (Å) | F–F | F–V | F–Mn | F–Pd | V–V | V–Mn | V–Pd | Mn–Mn | Mn–Pd | Pd–Pd |
| --- | --- | --- | --- | --- | --- | --- | --- | --- | --- | --- |
| 1.65 | 0 | 3.39 | 0.02 | 0 | 0 | 0 | 0 | 0 | 0 | 0 |
| 1.75 | 0 | 10.80 | 3.88 | 0 | 0 | 0 | 0 | 0 | 0 | 0 |
| 1.85 | 0 | 8.27 | 10.86 | 0.17 | 0 | 0 | 0 | 0 | 0 | 0 |
| 1.95 | 0 | 3.12 | 2.60 | 1.43 | 0 | 0 | 0 | 0 | 0 | 0 |
| 2.05 | 0 | 0.70 | 1.63 | 4.90 | 0 | 0 | 0 | 0 | 0 | 0 |
| 2.15 | 0.01 | 0.19 | 1.44 | 6.83 | 0 | 0 | 0 | 0 | 0 | 0 |
| 2.25 | 0.13 | 0.04 | 1.26 | 3.22 | 0 | 0 | 0 | 0 | 0 | 0 |
| 2.35 | 0.90 | 0.03 | 0.66 | 0.98 | 0 | 0 | 0 | 0 | 0 | 0 |
| 2.45 | 2.15 | 0 | 0.37 | 0.38 | 0 | 0 | 0 | 0 | 0 | 0 |
| 2.55 | 2.83 | 0 | 0.20 | 0.22 | 0 | 0 | 0 | 0 | 0 | 0 |
| 2.65 | 2.48 | 0 | 0.07 | 0.13 | 0 | 0 | 0 | 0 | 0 | 0 |
| 2.75 | 1.88 | 0 | 0 | 0.11 | 0 | 0 | 0 | 0 | 0 | 0 |
| 2.85 | 1.57 | 0 | 0 | 0.08 | 0 | 0 | 0 | 0 | 0 | 0 |
| 2.95 | 1.46 | 0 | 0 | 0.07 | 0 | 0 | 0 | 0 | 0 | 0 |
| 3.05 | 1.40 | 0.01 | 0.01 | 0.08 | 0 | 0 | 0 | 0 | 0 | 0 |
| 3.15 | 1.17 | 0.02 | 0.05 | 0.12 | 0 | 0 | 0 | 0 | 0 | 0 |
| 3.25 | 0.98 | 0.08 | 0.11 | 0.24 | 0 | 0 | 0 | 0 | 0 | 0 |
| 3.35 | 0.88 | 0.21 | 0.23 | 0.52 | 0 | 0 | 0.02 | 0 | 0 | 0 |
| 3.45 | 0.87 | 0.36 | 0.36 | 0.92 | 0 | 0.02 | 0.31 | 0 | 0.36 | 0 |
| 3.55 | 0.85 | 0.68 | 0.50 | 1.46 | 0.01 | 0.09 | 1.64 | 0 | 3.56 | 0 |
| 3.65 | 0.93 | 1.04 | 0.86 | 1.77 | 0.48 | 1.02 | 5.93 | 0 | 12.06 | 0 |
| 3.75 | 0.72 | 1.49 | 1.27 | 1.78 | 1.62 | 3.38 | 9.35 | 0 | 15.79 | 0 |
| 3.85 | 0.55 | 1.76 | 1.64 | 1.63 | 1.71 | 4.05 | 7.18 | 0 | 9.19 | 0 |
| 3.95 | 0.50 | 1.73 | 1.75 | 1.20 | 0.65 | 2.81 | 2.61 | 0 | 2.10 | 0 |
| 4.05 | 0.50 | 1.57 | 1.45 | 1.03 | 0.12 | 1.33 | 0.85 | 0 | 0.29 | 0 |
| 4.15 | 0.57 | 1.31 | 1.36 | 1.02 | 0.02 | 0.63 | 0.30 | 0 | 0.04 | 0 |
| 4.25 | 0.69 | 1.12 | 1.20 | 1.05 | 0.02 | 0.14 | 0.11 | 0 | 0 | 0 |
| 4.35 | 0.72 | 1.13 | 1.36 | 1.24 | 0.04 | 0.04 | 0.04 | 0 | 0 | 0 |
| 4.45 | 0.76 | 1.25 | 1.66 | 1.51 | 0.15 | 0 | 0.03 | 0 | 0 | 0 |
| 4.55 | 0.82 | 1.35 | 1.77 | 1.69 | 0.32 | 0.01 | 0.05 | 0 | 0 | 0 |
| 4.65 | 0.92 | 1.43 | 1.81 | 1.61 | 0.74 | 0.17 | 0.17 | 0 | 0 | 0 |
| 4.75 | 1.02 | 1.42 | 1.55 | 1.20 | 1.15 | 0.44 | 0.39 | 0 | 0 | 0 |
| 4.85 | 1.09 | 1.22 | 1.00 | 0.96 | 1.43 | 0.86 | 0.58 | 0.06 | 0 | 0.09 |
| 4.95 | 1.19 | 0.96 | 0.70 | 0.72 | 2.02 | 1.10 | 0.75 | 0.71 | 0 | 0.47 |
| 5.05 | 1.33 | 0.80 | 0.43 | 0.59 | 2.70 | 1.60 | 0.97 | 2.68 | 0 | 1.45 |
| 5.15 | 1.48 | 0.67 | 0.35 | 0.51 | 3.20 | 1.51 | 0.98 | 8.31 | 0 | 4.04 |
| 5.25 | 1.56 | 0.59 | 0.31 | 0.53 | 4.08 | 1.43 | 1.04 | 12.65 | 0 | 5.78 |
| 5.35 | 1.54 | 0.60 | 0.32 | 0.79 | 4.08 | 1.58 | 1.20 | 11.12 | 0 | 5.41 |
| 5.45 | 1.41 | 0.63 | 0.47 | 1.10 | 3.19 | 1.45 | 1.27 | 5.78 | 0 | 3.33 |
| 5.55 | 1.23 | 0.65 | 0.66 | 1.12 | 2.49 | 1.23 | 1.26 | 1.71 | 0 | 0.99 |
| 5.65 | 1.08 | 0.70 | 0.98 | 0.89 | 1.49 | 0.84 | 1.07 | 0.42 | 0 | 0.16 |
| 5.75 | 0.94 | 0.90 | 1.21 | 0.72 | 1.10 | 0.78 | 0.88 | 0 | 0 | 0.01 |
| 5.85 | 0.83 | 1.08 | 1.14 | 0.73 | 0.64 | 0.56 | 0.58 | 0 | 0 | 0 |
| 5.95 | 0.80 | 1.09 | 0.86 | 0.74 | 0.23 | 0.43 | 0.45 | 0 | 0 | 0 |

At 525 K:

| r (Å) | F–F | F–V | F–Mn | F–Pd | V–V | V–Mn | V–Pd | Mn–Mn | Mn–Pd | Pd–Pd |
| --- | --- | --- | --- | --- | --- | --- | --- | --- | --- | --- |
| 1.55 | 0 | 0.04 | 0 | 0 | 0 | 0 | 0 | 0 | 0 | 0 |
| 1.65 | 0 | 3.70 | 0.05 | 0 | 0 | 0 | 0 | 0 | 0 | 0 |
| 1.75 | 0 | 10.93 | 3.97 | 0.01 | 0 | 0 | 0 | 0 | 0 | 0 |
| 1.85 | 0 | 7.74 | 9.58 | 0.37 | 0 | 0 | 0 | 0 | 0 | 0 |
| 1.95 | 0 | 3.45 | 4.00 | 3.08 | 0 | 0 | 0 | 0 | 0 | 0 |
| 2.05 | 0 | 0.83 | 2.19 | 5.02 | 0 | 0 | 0 | 0 | 0 | 0 |
| 2.15 | 0.03 | 0.21 | 1.33 | 5.11 | 0 | 0 | 0 | 0 | 0 | 0 |
| 2.25 | 0.25 | 0.08 | 0.99 | 2.44 | 0 | 0 | 0 | 0 | 0 | 0 |
| 2.35 | 1.03 | 0.02 | 0.61 | 0.89 | 0 | 0 | 0 | 0 | 0 | 0 |
| 2.45 | 2.19 | 0.01 | 0.32 | 0.39 | 0 | 0 | 0 | 0 | 0 | 0 |
| 2.55 | 2.68 | 0 | 0.18 | 0.26 | 0 | 0 | 0 | 0 | 0 | 0 |
| 2.65 | 2.39 | 0 | 0.12 | 0.24 | 0 | 0 | 0 | 0 | 0 | 0 |
| 2.75 | 1.94 | 0.01 | 0.03 | 0.24 | 0 | 0 | 0 | 0 | 0 | 0 |
| 2.85 | 1.54 | 0 | 0.02 | 0.18 | 0 | 0 | 0 | 0 | 0 | 0 |
| 2.95 | 1.30 | 0.01 | 0 | 0.17 | 0 | 0 | 0 | 0 | 0 | 0 |
| 3.05 | 1.20 | 0.01 | 0.01 | 0.23 | 0 | 0 | 0 | 0 | 0 | 0 |
| 3.15 | 1.02 | 0.03 | 0.04 | 0.30 | 0 | 0 | 0 | 0 | 0 | 0 |
| 3.25 | 0.90 | 0.08 | 0.04 | 0.37 | 0 | 0 | 0 | 0 | 0.03 | 0 |
| 3.35 | 0.85 | 0.16 | 0.13 | 0.52 | 0 | 0 | 0.04 | 0 | 0.06 | 0 |
| 3.45 | 0.89 | 0.33 | 0.24 | 0.77 | 0.01 | 0.04 | 0.39 | 0 | 0.86 | 0 |
| 3.55 | 0.92 | 0.60 | 0.42 | 1.14 | 0.11 | 0.18 | 2.00 | 0 | 4.10 | 0 |
| 3.65 | 0.95 | 0.93 | 0.89 | 1.47 | 0.50 | 1.13 | 5.01 | 0 | 11.40 | 0 |
| 3.75 | 0.86 | 1.17 | 1.21 | 1.68 | 1.44 | 2.80 | 7.27 | 0 | 15.34 | 0 |
| 3.85 | 0.71 | 1.42 | 1.44 | 1.59 | 1.61 | 3.95 | 6.12 | 0 | 8.90 | 0 |
| 3.95 | 0.67 | 1.46 | 1.68 | 1.36 | 0.76 | 3.16 | 3.51 | 0 | 2.99 | 0 |
| 4.05 | 0.67 | 1.53 | 1.45 | 1.17 | 0.15 | 1.33 | 1.73 | 0 | 0.55 | 0 |
| 4.15 | 0.66 | 1.53 | 1.46 | 1.14 | 0.06 | 0.71 | 1.14 | 0 | 0 | 0 |
| 4.25 | 0.75 | 1.55 | 1.51 | 1.20 | 0.03 | 0.31 | 0.57 | 0 | 0.02 | 0 |
| 4.35 | 0.73 | 1.55 | 1.42 | 1.37 | 0.05 | 0.07 | 0.29 | 0 | 0 | 0 |
| 4.45 | 0.76 | 1.59 | 1.57 | 1.60 | 0.14 | 0.02 | 0.15 | 0 | 0 | 0 |
| 4.55 | 0.78 | 1.50 | 1.70 | 1.71 | 0.42 | 0 | 0.05 | 0 | 0 | 0 |
| 4.65 | 0.86 | 1.44 | 1.64 | 1.45 | 0.53 | 0.04 | 0.08 | 0 | 0 | 0 |
| 4.75 | 0.93 | 1.32 | 1.19 | 1.15 | 1.00 | 0.06 | 0.15 | 0.12 | 0 | 0.03 |
| 4.85 | 1.01 | 1.13 | 1.01 | 0.83 | 1.57 | 0.22 | 0.26 | 0.23 | 0 | 0.07 |
| 4.95 | 1.16 | 0.96 | 0.75 | 0.67 | 2.15 | 0.42 | 0.56 | 0.95 | 0 | 0.56 |
| 5.05 | 1.25 | 0.80 | 0.62 | 0.57 | 2.86 | 0.76 | 0.95 | 3.44 | 0 | 2.00 |
| 5.15 | 1.37 | 0.67 | 0.49 | 0.59 | 3.36 | 1.02 | 1.33 | 8.25 | 0 | 4.15 |
| 5.25 | 1.44 | 0.58 | 0.50 | 0.69 | 3.90 | 1.44 | 1.51 | 11.07 | 0 | 5.48 |
| 5.35 | 1.39 | 0.55 | 0.45 | 0.89 | 3.63 | 2.04 | 1.55 | 11.02 | 0 | 5.02 |
| 5.45 | 1.35 | 0.62 | 0.54 | 1.13 | 3.21 | 1.95 | 1.54 | 6.58 | 0 | 3.24 |
| 5.55 | 1.23 | 0.67 | 0.70 | 1.13 | 2.47 | 1.92 | 1.28 | 1.96 | 0 | 1.22 |
| 5.65 | 1.11 | 0.74 | 0.91 | 0.96 | 1.79 | 1.47 | 0.88 | 0.61 | 0 | 0.36 |
| 5.75 | 1.03 | 0.80 | 0.99 | 0.78 | 1.08 | 1.19 | 0.59 | 0.08 | 0 | 0.04 |
| 5.85 | 0.93 | 0.97 | 0.92 | 0.69 | 0.77 | 0.68 | 0.49 | 0.04 | 0 | 0 |
| 5.95 | 0.89 | 1.03 | 0.85 | 0.68 | 0.43 | 0.34 | 0.47 | 0 | 0 | 0 |

At 650 K:

| r (Å) | F–F | F–V | F–Mn | F–Pd | V–V | V–Mn | V–Pd | Mn–Mn | Mn–Pd | Pd–Pd |
| --- | --- | --- | --- | --- | --- | --- | --- | --- | --- | --- |
| 1.55 | 0 | 0.06 | 0 | 0 | 0 | 0 | 0 | 0 | 0 | 0 |
| 1.65 | 0 | 5.85 | 0.23 | 0 | 0 | 0 | 0 | 0 | 0 | 0 |
| 1.75 | 0 | 11.43 | 4.46 | 0.03 | 0 | 0 | 0 | 0 | 0 | 0 |
| 1.85 | 0 | 5.02 | 8.60 | 1.39 | 0 | 0 | 0 | 0 | 0 | 0 |
| 1.95 | 0 | 3.56 | 4.79 | 5.83 | 0 | 0 | 0 | 0 | 0 | 0 |
| 2.05 | 0.01 | 1.29 | 2.26 | 4.96 | 0 | 0 | 0 | 0 | 0 | 0 |
| 2.15 | 0.08 | 0.28 | 1.36 | 2.47 | 0 | 0 | 0 | 0 | 0 | 0 |
| 2.25 | 0.42 | 0.07 | 0.78 | 1.18 | 0 | 0 | 0 | 0 | 0 | 0 |
| 2.35 | 1.24 | 0.04 | 0.48 | 0.48 | 0 | 0 | 0 | 0 | 0 | 0 |
| 2.45 | 2.11 | 0.02 | 0.34 | 0.27 | 0 | 0 | 0 | 0 | 0 | 0 |
| 2.55 | 2.47 | 0.02 | 0.23 | 0.25 | 0 | 0 | 0 | 0 | 0 | 0 |
| 2.65 | 2.35 | 0.01 | 0.19 | 0.34 | 0 | 0 | 0 | 0 | 0 | 0 |
| 2.75 | 2.01 | 0.03 | 0.13 | 0.39 | 0 | 0 | 0 | 0 | 0 | 0 |
| 2.85 | 1.66 | 0.03 | 0.15 | 0.41 | 0 | 0 | 0 | 0 | 0 | 0 |
| 2.95 | 1.35 | 0.05 | 0.14 | 0.44 | 0 | 0 | 0 | 0 | 0 | 0 |
| 3.05 | 1.06 | 0.06 | 0.23 | 0.43 | 0 | 0.18 | 0.01 | 0 | 0 | 0 |
| 3.15 | 0.91 | 0.12 | 0.34 | 0.53 | 0 | 0.53 | 0.05 | 0 | 0.04 | 0 |
| 3.25 | 0.81 | 0.18 | 0.39 | 0.52 | 0 | 0.43 | 0.11 | 0 | 0.17 | 0 |
| 3.35 | 0.81 | 0.26 | 0.60 | 0.61 | 0 | 0.49 | 0.13 | 0 | 0.61 | 0 |
| 3.45 | 0.85 | 0.46 | 0.68 | 0.86 | 0 | 0.79 | 0.49 | 0 | 1.69 | 0 |
| 3.55 | 0.84 | 0.63 | 0.84 | 1.03 | 0.04 | 1.47 | 1.87 | 0 | 5.88 | 0 |
| 3.65 | 0.79 | 0.91 | 1.01 | 1.35 | 0.07 | 2.41 | 4.96 | 0 | 10.26 | 0 |
| 3.75 | 0.74 | 1.08 | 1.21 | 1.47 | 0.08 | 2.84 | 6.56 | 0 | 11.15 | 0 |
| 3.85 | 0.81 | 1.25 | 1.40 | 1.62 | 0.08 | 2.08 | 4.96 | 0 | 8.98 | 0 |
| 3.95 | 0.79 | 1.31 | 1.45 | 1.52 | 0.03 | 1.75 | 2.38 | 0 | 4.13 | 0 |
| 4.05 | 0.76 | 1.29 | 1.28 | 1.37 | 0.08 | 1.04 | 1.40 | 0 | 1.92 | 0 |
| 4.15 | 0.75 | 1.26 | 1.35 | 1.29 | 0.14 | 0.67 | 1.32 | 0 | 0.63 | 0 |
| 4.25 | 0.77 | 1.29 | 1.39 | 1.40 | 0.20 | 0.47 | 1.05 | 0.08 | 0.24 | 0 |
| 4.35 | 0.81 | 1.32 | 1.45 | 1.51 | 0.24 | 0.37 | 1.17 | 0 | 0.04 | 0 |
| 4.45 | 0.84 | 1.34 | 1.42 | 1.58 | 0.59 | 0.40 | 1.14 | 0 | 0.13 | 0 |
| 4.55 | 0.89 | 1.33 | 1.28 | 1.42 | 0.84 | 0.39 | 0.95 | 0 | 0.03 | 0 |
| 4.65 | 0.97 | 1.26 | 1.21 | 1.22 | 1.06 | 0.46 | 0.80 | 0.27 | 0.07 | 0.03 |
| 4.75 | 1.01 | 1.15 | 1.08 | 0.95 | 1.36 | 0.53 | 0.72 | 0.45 | 0.02 | 0.18 |
| 4.85 | 1.04 | 1.01 | 0.77 | 0.77 | 1.72 | 0.70 | 0.80 | 1.35 | 0.06 | 0.38 |
| 4.95 | 1.10 | 0.93 | 0.70 | 0.64 | 1.96 | 0.91 | 0.70 | 3.06 | 0.01 | 0.98 |
| 5.05 | 1.17 | 0.90 | 0.64 | 0.64 | 2.62 | 0.77 | 0.62 | 4.93 | 0.03 | 2.36 |
| 5.15 | 1.25 | 0.88 | 0.68 | 0.62 | 3.00 | 1.02 | 0.78 | 7.18 | 0 | 3.85 |
| 5.25 | 1.30 | 0.89 | 0.71 | 0.72 | 3.40 | 1.09 | 0.77 | 9.48 | 0.01 | 5.26 |
| 5.35 | 1.29 | 0.86 | 0.75 | 0.85 | 3.18 | 1.10 | 0.71 | 7.42 | 0 | 4.63 |
| 5.45 | 1.22 | 0.95 | 0.88 | 1.00 | 2.54 | 1.04 | 0.78 | 5.22 | 0.01 | 3.13 |
| 5.55 | 1.11 | 1.06 | 0.95 | 1.11 | 1.98 | 0.90 | 0.84 | 3.53 | 0 | 1.30 |
| 5.65 | 1.05 | 1.11 | 1.05 | 1.08 | 1.64 | 0.78 | 0.72 | 2.13 | 0 | 0.66 |
| 5.75 | 0.98 | 1.10 | 1.08 | 0.95 | 1.43 | 1.01 | 0.68 | 0.83 | 0 | 0.21 |
| 5.85 | 0.95 | 1.05 | 1.01 | 0.79 | 1.31 | 0.84 | 0.85 | 0.51 | 0 | 0.17 |
| 5.95 | 0.94 | 1.04 | 1.01 | 0.69 | 1.12 | 0.78 | 0.71 | 0.16 | 0 | 0.06 |

At 750 K:

| r (Å) | F–F | F–V | F–Mn | F–Pd | V–V | V–Mn | V–Pd | Mn–Mn | Mn–Pd | Pd–Pd |
| --- | --- | --- | --- | --- | --- | --- | --- | --- | --- | --- |
| 1.55 | 0 | 0.08 | 0 | 0 | 0 | 0 | 0 | 0 | 0 | 0 |
| 1.65 | 0 | 4.41 | 0.24 | 0 | 0 | 0 | 0 | 0 | 0 | 0 |
| 1.75 | 0 | 10.55 | 4.65 | 0.02 | 0 | 0 | 0 | 0 | 0 | 0 |
| 1.85 | 0 | 7.13 | 8.28 | 0.77 | 0 | 0 | 0 | 0 | 0 | 0 |
| 1.95 | 0 | 3.59 | 4.65 | 3.16 | 0 | 0 | 0 | 0 | 0 | 0 |
| 2.05 | 0 | 1.18 | 1.84 | 4.86 | 0 | 0 | 0 | 0 | 0 | 0 |
| 2.15 | 0.08 | 0.35 | 1.23 | 4.42 | 0 | 0 | 0 | 0 | 0 | 0 |
| 2.25 | 0.43 | 0.10 | 0.72 | 2.45 | 0 | 0 | 0 | 0 | 0 | 0 |
| 2.35 | 1.25 | 0.06 | 0.63 | 1.14 | 0 | 0 | 0 | 0 | 0 | 0 |
| 2.45 | 2.08 | 0.03 | 0.41 | 0.55 | 0 | 0 | 0 | 0 | 0 | 0 |
| 2.55 | 2.48 | 0.02 | 0.29 | 0.37 | 0 | 0 | 0 | 0 | 0 | 0 |
| 2.65 | 2.30 | 0.01 | 0.22 | 0.30 | 0 | 0 | 0 | 0 | 0 | 0 |
| 2.75 | 1.89 | 0.01 | 0.19 | 0.23 | 0 | 0 | 0 | 0 | 0 | 0 |
| 2.85 | 1.49 | 0.01 | 0.10 | 0.25 | 0 | 0 | 0 | 0 | 0 | 0 |
| 2.95 | 1.26 | 0.01 | 0.08 | 0.25 | 0 | 0 | 0 | 0 | 0 | 0 |
| 3.05 | 1.15 | 0.02 | 0.10 | 0.24 | 0 | 0 | 0 | 0 | 0 | 0 |
| 3.15 | 1.00 | 0.03 | 0.10 | 0.31 | 0 | 0 | 0 | 0 | 0 | 0 |
| 3.25 | 0.90 | 0.11 | 0.11 | 0.44 | 0 | 0 | 0.02 | 0 | 0 | 0 |
| 3.35 | 0.86 | 0.19 | 0.25 | 0.51 | 0 | 0.08 | 0.16 | 0 | 0.31 | 0 |
| 3.45 | 0.93 | 0.34 | 0.33 | 0.77 | 0.01 | 0.18 | 0.69 | 0 | 1.41 | 0 |
| 3.55 | 0.94 | 0.55 | 0.55 | 1.00 | 0.15 | 0.63 | 1.87 | 0 | 5.09 | 0 |
| 3.65 | 0.90 | 0.74 | 0.80 | 1.27 | 0.40 | 1.02 | 4.56 | 0 | 9.30 | 0 |
| 3.75 | 0.83 | 1.05 | 1.12 | 1.50 | 1.07 | 2.37 | 5.96 | 0 | 12.93 | 0 |
| 3.85 | 0.76 | 1.23 | 1.27 | 1.41 | 1.33 | 2.57 | 6.06 | 0 | 9.16 | 0 |
| 3.95 | 0.69 | 1.41 | 1.34 | 1.41 | 0.91 | 2.42 | 4.13 | 0 | 4.78 | 0 |
| 4.05 | 0.72 | 1.43 | 1.51 | 1.35 | 0.37 | 1.52 | 2.14 | 0 | 1.57 | 0 |
| 4.15 | 0.72 | 1.52 | 1.50 | 1.37 | 0.19 | 1.12 | 1.20 | 0 | 0.39 | 0 |
| 4.25 | 0.77 | 1.57 | 1.55 | 1.33 | 0.12 | 0.76 | 0.76 | 0 | 0.06 | 0 |
| 4.35 | 0.77 | 1.58 | 1.55 | 1.48 | 0.12 | 0.52 | 0.47 | 0 | 0 | 0 |
| 4.45 | 0.80 | 1.56 | 1.62 | 1.48 | 0.17 | 0.23 | 0.32 | 0 | 0 | 0 |
| 4.55 | 0.83 | 1.53 | 1.62 | 1.50 | 0.29 | 0.11 | 0.18 | 0 | 0 | 0 |
| 4.65 | 0.88 | 1.47 | 1.48 | 1.31 | 0.61 | 0.18 | 0.17 | 0 | 0 | 0 |
| 4.75 | 0.94 | 1.31 | 1.31 | 1.13 | 1.07 | 0.34 | 0.28 | 0.06 | 0 | 0.05 |
| 4.85 | 1.03 | 1.13 | 1.07 | 0.90 | 1.50 | 0.47 | 0.34 | 0.48 | 0 | 0.31 |
| 4.95 | 1.12 | 0.97 | 0.87 | 0.71 | 2.00 | 0.67 | 0.50 | 1.09 | 0 | 0.69 |
| 5.05 | 1.19 | 0.82 | 0.75 | 0.70 | 2.32 | 1.01 | 0.72 | 3.75 | 0 | 2.08 |
| 5.15 | 1.26 | 0.71 | 0.59 | 0.66 | 2.98 | 1.24 | 1.17 | 6.64 | 0 | 3.33 |
| 5.25 | 1.32 | 0.67 | 0.53 | 0.74 | 3.39 | 1.53 | 1.21 | 10.21 | 0 | 5.06 |
| 5.35 | 1.31 | 0.64 | 0.52 | 0.86 | 3.25 | 1.67 | 1.27 | 11.09 | 0 | 4.61 |
| 5.45 | 1.28 | 0.66 | 0.55 | 1.01 | 3.04 | 1.50 | 1.37 | 6.56 | 0 | 3.38 |
| 5.55 | 1.20 | 0.72 | 0.64 | 1.08 | 2.44 | 1.26 | 1.09 | 3.53 | 0 | 1.88 |
| 5.65 | 1.13 | 0.79 | 0.86 | 1.04 | 2.08 | 1.49 | 1.06 | 1.06 | 0 | 0.80 |
| 5.75 | 1.05 | 0.83 | 0.95 | 0.84 | 1.45 | 1.09 | 0.82 | 0.51 | 0 | 0.28 |
| 5.85 | 1.00 | 0.88 | 0.90 | 0.75 | 1.08 | 0.80 | 0.65 | 0.08 | 0.01 | 0.08 |
| 5.95 | 0.95 | 0.98 | 0.91 | 0.68 | 0.80 | 0.55 | 0.67 | 0.04 | 0.02 | 0 |

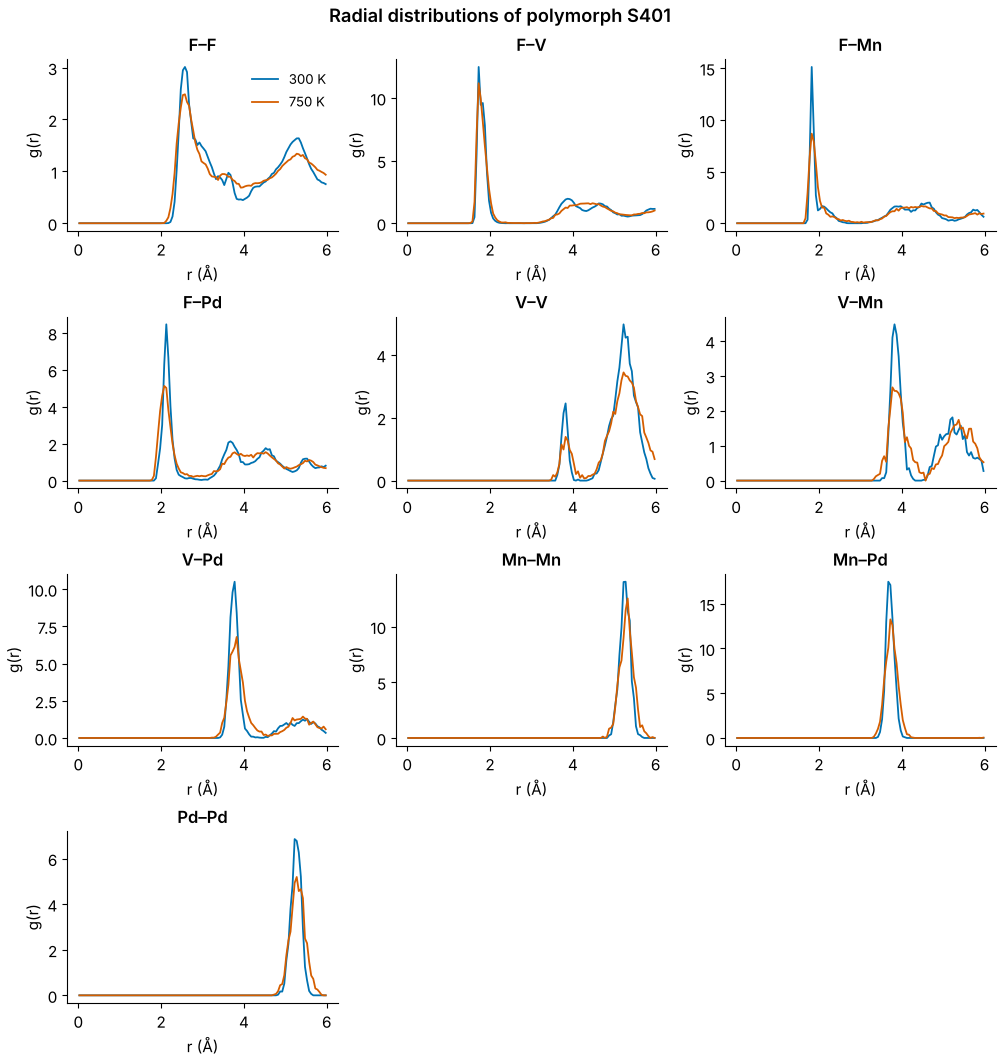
The radial distribution of each pair of elements in polymorph S401, at 300 and 750 K.

The number of neighbours is the integral of 4πr²ρ g(r) out to the minimum after the first peak, on the finer steps. A peak under 0.8 doesn't count, and a pair is left out unless g(r), smoothed, then falls to under 1 and under 0.6 of the peak within the range gathered.

| T (K) | Pair | Peak (Å) | Height | Minimum (Å) | Of the second round the first | Of the first round the second |
| --- | --- | --- | --- | --- | --- | --- |
| 300 | F–F | 2.58 | 3.0 | 3.95 | 13.51 | 13.51 |
| 400 | F–F | 2.58 | 2.9 | 4.00 | 13.75 | 13.75 |
| 525 | F–F | 2.58 | 2.7 | 4.10 | 14.40 | 14.40 |
| 650 | F–F | 2.58 | 2.5 | 3.75 | 10.84 | 10.84 |
| 750 | F–F | 2.58 | 2.5 | 4.00 | 13.24 | 13.24 |
| 300 | F–V | 1.73 | 12.5 | 2.60 | 0.86 | 6.00 |
| 400 | F–V | 1.73 | 11.7 | 2.75 | 0.86 | 6.00 |
| 525 | F–V | 1.73 | 11.3 | 2.65 | 0.86 | 6.00 |
| 650 | F–V | 1.73 | 13.4 | 2.65 | 0.82 | 5.77 |
| 750 | F–V | 1.73 | 11.2 | 2.85 | 0.86 | 5.99 |
| 300 | F–Mn | 1.83 | 15.1 | 2.85 | 0.29 | 6.00 |
| 400 | F–Mn | 1.83 | 12.3 | 2.90 | 0.29 | 6.00 |
| 525 | F–Mn | 1.83 | 10.5 | 3.00 | 0.29 | 6.00 |
| 650 | F–Mn | 1.88 | 8.7 | 2.90 | 0.28 | 5.90 |
| 750 | F–Mn | 1.83 | 8.7 | 3.00 | 0.28 | 5.97 |
| 300 | F–Pd | 2.12 | 8.5 | 3.00 | 0.57 | 6.00 |
| 400 | F–Pd | 2.12 | 7.6 | 3.00 | 0.57 | 6.00 |
| 525 | F–Pd | 2.12 | 5.8 | 2.95 | 0.55 | 5.76 |
| 650 | F–Pd | 1.98 | 6.9 | 2.55 | 0.43 | 4.54 |
| 750 | F–Pd | 2.08 | 5.1 | 2.80 | 0.53 | 5.55 |
| 300 | V–V | 3.83 | 2.5 | 4.30 | 0.67 | 0.67 |
| 400 | V–V | 3.83 | 2.1 | 4.25 | 0.67 | 0.67 |
| 525 | V–V | 3.83 | 1.8 | 4.30 | 0.66 | 0.66 |
| 750 | V–V | 3.83 | 1.4 | 4.30 | 0.64 | 0.64 |
| 300 | V–Mn | 3.83 | 4.5 | 4.45 | 0.67 | 2.00 |
| 400 | V–Mn | 3.83 | 4.5 | 4.50 | 0.67 | 2.00 |
| 525 | V–Mn | 3.83 | 4.4 | 4.55 | 0.67 | 2.00 |
| 650 | V–Mn | 3.78 | 2.9 | 4.45 | 0.69 | 2.06 |
| 750 | V–Mn | 3.78 | 2.7 | 4.60 | 0.66 | 1.97 |
| 300 | V–Pd | 3.78 | 10.5 | 4.45 | 2.67 | 4.00 |
| 400 | V–Pd | 3.78 | 9.7 | 4.45 | 2.67 | 4.00 |
| 525 | V–Pd | 3.73 | 7.6 | 4.60 | 2.67 | 4.00 |
| 650 | V–Pd | 3.73 | 6.9 | 5.05 | 3.13 | 4.69 |
| 750 | V–Pd | 3.83 | 6.8 | 4.60 | 2.66 | 3.98 |
| 300 | Mn–Mn | 5.28 | 14.0 | 5.85 | 4.00 | 4.00 |
| 400 | Mn–Mn | 5.28 | 14.4 | 5.85 | 4.00 | 4.00 |
| 300 | Mn–Pd | 3.68 | 17.5 | 4.25 | 4.00 | 2.00 |
| 400 | Mn–Pd | 3.73 | 16.3 | 4.35 | 4.00 | 2.00 |
| 525 | Mn–Pd | 3.78 | 15.4 | 4.40 | 4.00 | 2.00 |
| 650 | Mn–Pd | 3.68 | 11.4 | 5.60 | 4.00 | 2.00 |
| 750 | Mn–Pd | 3.73 | 13.3 | 4.45 | 4.00 | 2.00 |
| 300 | Pd–Pd | 5.23 | 6.9 | 5.80 | 4.00 | 4.00 |

### Vibrational spectra

Each element's spectrum is the power of the Fourier transform of its velocities, in overlapping windows of 4 ps, with the frequencies corrected for the time step. For comparison the 729 harmonic modes of the same box were found at 0 K by finite displacements, up to 24.8 THz, and none is imaginary beyond 0.3i THz. The difference between the two is from expansion and anharmonic motion.

The spectrum of F in 1/THz, smoothed by a Gaussian of σ = 0.30 THz, up to 28.2 THz and without the empty rows:

| THz | Harmonic | 300 K | 400 K | 525 K | 650 K | 750 K |
| --- | --- | --- | --- | --- | --- | --- |
| 0.25 | 0.004 | 0.002 | 0.002 | 0.013 | 0.027 | 0.017 |
| 0.75 | 0.017 | 0.018 | 0.018 | 0.042 | 0.057 | 0.045 |
| 1.25 | 0.055 | 0.051 | 0.055 | 0.069 | 0.075 | 0.069 |
| 1.75 | 0.075 | 0.071 | 0.077 | 0.076 | 0.076 | 0.075 |
| 2.25 | 0.079 | 0.076 | 0.073 | 0.070 | 0.072 | 0.069 |
| 2.75 | 0.085 | 0.074 | 0.068 | 0.064 | 0.064 | 0.065 |
| 3.25 | 0.081 | 0.072 | 0.067 | 0.066 | 0.060 | 0.067 |
| 3.75 | 0.056 | 0.074 | 0.072 | 0.071 | 0.061 | 0.068 |
| 4.25 | 0.061 | 0.072 | 0.071 | 0.070 | 0.063 | 0.069 |
| 4.75 | 0.054 | 0.072 | 0.072 | 0.070 | 0.064 | 0.068 |
| 5.25 | 0.066 | 0.077 | 0.074 | 0.070 | 0.061 | 0.067 |
| 5.75 | 0.079 | 0.072 | 0.073 | 0.068 | 0.059 | 0.065 |
| 6.25 | 0.076 | 0.070 | 0.069 | 0.063 | 0.059 | 0.062 |
| 6.75 | 0.062 | 0.064 | 0.064 | 0.058 | 0.059 | 0.059 |
| 7.25 | 0.050 | 0.056 | 0.058 | 0.053 | 0.057 | 0.055 |
| 7.75 | 0.045 | 0.044 | 0.046 | 0.046 | 0.061 | 0.051 |
| 8.25 | 0.031 | 0.035 | 0.039 | 0.043 | 0.066 | 0.054 |
| 8.75 | 0.050 | 0.050 | 0.055 | 0.056 | 0.071 | 0.066 |
| 9.25 | 0.087 | 0.090 | 0.092 | 0.087 | 0.078 | 0.084 |
| 9.75 | 0.109 | 0.107 | 0.105 | 0.105 | 0.078 | 0.092 |
| 10.25 | 0.104 | 0.093 | 0.090 | 0.082 | 0.063 | 0.073 |
| 10.75 | 0.065 | 0.063 | 0.061 | 0.052 | 0.047 | 0.049 |
| 11.25 | 0.034 | 0.034 | 0.035 | 0.033 | 0.034 | 0.032 |
| 11.75 | 0.028 | 0.019 | 0.020 | 0.022 | 0.025 | 0.025 |
| 12.25 | 0.010 | 0.013 | 0.015 | 0.017 | 0.019 | 0.022 |
| 12.75 | 0.007 | 0.014 | 0.017 | 0.017 | 0.017 | 0.021 |
| 13.25 | 0.009 | 0.020 | 0.022 | 0.019 | 0.018 | 0.022 |
| 13.75 | 0.010 | 0.021 | 0.024 | 0.021 | 0.020 | 0.023 |
| 14.25 | 0.029 | 0.021 | 0.022 | 0.024 | 0.023 | 0.024 |
| 14.75 | 0.027 | 0.024 | 0.024 | 0.025 | 0.025 | 0.026 |
| 15.25 | 0.015 | 0.029 | 0.029 | 0.028 | 0.025 | 0.027 |
| 15.75 | 0.034 | 0.032 | 0.031 | 0.028 | 0.024 | 0.027 |
| 16.25 | 0.048 | 0.030 | 0.028 | 0.027 | 0.023 | 0.025 |
| 16.75 | 0.038 | 0.026 | 0.025 | 0.025 | 0.024 | 0.025 |
| 17.25 | 0.021 | 0.028 | 0.027 | 0.026 | 0.024 | 0.026 |
| 17.75 | 0.036 | 0.031 | 0.030 | 0.027 | 0.023 | 0.026 |
| 18.25 | 0.045 | 0.027 | 0.025 | 0.027 | 0.021 | 0.023 |
| 18.75 | 0.037 | 0.023 | 0.019 | 0.025 | 0.018 | 0.021 |
| 19.25 | 0.014 | 0.021 | 0.021 | 0.023 | 0.017 | 0.022 |
| 19.75 | 0.006 | 0.023 | 0.024 | 0.024 | 0.018 | 0.025 |
| 20.25 | 0.013 | 0.031 | 0.029 | 0.026 | 0.022 | 0.026 |
| 20.75 | 0.036 | 0.025 | 0.023 | 0.022 | 0.024 | 0.021 |
| 21.25 | 0.025 | 0.011 | 0.011 | 0.017 | 0.023 | 0.017 |
| 21.75 | 0.013 | 0.010 | 0.011 | 0.017 | 0.023 | 0.017 |
| 22.25 | 0.008 | 0.013 | 0.013 | 0.016 | 0.025 | 0.016 |
| 22.75 | 0.009 | 0.012 | 0.013 | 0.014 | 0.023 | 0.016 |
| 23.25 | 0.013 | 0.013 | 0.016 | 0.014 | 0.019 | 0.015 |
| 23.75 | 0.012 | 0.017 | 0.018 | 0.014 | 0.016 | 0.013 |
| 24.25 | 0.012 | 0.017 | 0.013 | 0.010 | 0.013 | 0.008 |
| 24.75 | 0.017 | 0.007 | 0.005 | 0.005 | 0.009 | 0.004 |
| 25.25 | 0.004 | 0.002 | 0.002 | 0.002 | 0.006 | 0.002 |
| 25.75 | 0.000 | 0.001 | 0.001 | 0.001 | 0.003 | 0.002 |
| 26.25 | 0.000 | 0.000 | 0.001 | 0.001 | 0.002 | 0.001 |
| 26.75 | 0.000 | 0.000 | 0.001 | 0.001 | 0.001 | 0.001 |
| 27.25 | 0.000 | 0.000 | 0.000 | 0.001 | 0.001 | 0.001 |
| 27.75 | 0.000 | 0.000 | 0.000 | 0.000 | 0.001 | 0.001 |
| 28.25 | 0.000 | 0.000 | 0.000 | 0.000 | 0.001 | 0.001 |

The spectrum of V in 1/THz, smoothed by a Gaussian of σ = 0.30 THz, up to 28.2 THz and without the empty rows:

| THz | Harmonic | 300 K | 400 K | 525 K | 650 K | 750 K |
| --- | --- | --- | --- | --- | --- | --- |
| 0.25 | 0.010 | 0.004 | 0.004 | 0.014 | 0.038 | 0.017 |
| 0.75 | 0.033 | 0.034 | 0.035 | 0.054 | 0.080 | 0.063 |
| 1.25 | 0.103 | 0.094 | 0.102 | 0.098 | 0.094 | 0.105 |
| 1.75 | 0.113 | 0.103 | 0.114 | 0.103 | 0.086 | 0.100 |
| 2.25 | 0.081 | 0.079 | 0.077 | 0.077 | 0.074 | 0.072 |
| 2.75 | 0.061 | 0.057 | 0.053 | 0.052 | 0.057 | 0.051 |
| 3.25 | 0.046 | 0.044 | 0.041 | 0.038 | 0.043 | 0.041 |
| 3.75 | 0.029 | 0.037 | 0.036 | 0.032 | 0.033 | 0.034 |
| 4.25 | 0.040 | 0.029 | 0.028 | 0.029 | 0.027 | 0.029 |
| 4.75 | 0.041 | 0.028 | 0.027 | 0.028 | 0.022 | 0.028 |
| 5.25 | 0.029 | 0.032 | 0.030 | 0.029 | 0.021 | 0.027 |
| 5.75 | 0.029 | 0.030 | 0.031 | 0.031 | 0.023 | 0.028 |
| 6.25 | 0.038 | 0.035 | 0.033 | 0.033 | 0.029 | 0.030 |
| 6.75 | 0.036 | 0.037 | 0.035 | 0.033 | 0.035 | 0.033 |
| 7.25 | 0.027 | 0.035 | 0.037 | 0.032 | 0.039 | 0.034 |
| 7.75 | 0.029 | 0.029 | 0.032 | 0.032 | 0.048 | 0.035 |
| 8.25 | 0.023 | 0.026 | 0.030 | 0.034 | 0.063 | 0.044 |
| 8.75 | 0.055 | 0.050 | 0.051 | 0.052 | 0.076 | 0.064 |
| 9.25 | 0.112 | 0.105 | 0.100 | 0.102 | 0.094 | 0.098 |
| 9.75 | 0.090 | 0.108 | 0.104 | 0.124 | 0.097 | 0.110 |
| 10.25 | 0.064 | 0.077 | 0.078 | 0.085 | 0.069 | 0.078 |
| 10.75 | 0.069 | 0.061 | 0.062 | 0.055 | 0.052 | 0.050 |
| 11.25 | 0.035 | 0.045 | 0.043 | 0.038 | 0.046 | 0.036 |
| 11.75 | 0.024 | 0.025 | 0.025 | 0.024 | 0.037 | 0.027 |
| 12.25 | 0.008 | 0.013 | 0.016 | 0.016 | 0.025 | 0.019 |
| 12.75 | 0.001 | 0.009 | 0.011 | 0.012 | 0.015 | 0.014 |
| 13.25 | 0.000 | 0.008 | 0.009 | 0.010 | 0.010 | 0.014 |
| 13.75 | 0.001 | 0.007 | 0.009 | 0.010 | 0.009 | 0.014 |
| 14.25 | 0.006 | 0.007 | 0.010 | 0.012 | 0.009 | 0.016 |
| 14.75 | 0.009 | 0.012 | 0.013 | 0.016 | 0.009 | 0.020 |
| 15.25 | 0.007 | 0.020 | 0.021 | 0.021 | 0.008 | 0.024 |
| 15.75 | 0.023 | 0.029 | 0.032 | 0.027 | 0.007 | 0.026 |
| 16.25 | 0.043 | 0.038 | 0.037 | 0.032 | 0.006 | 0.025 |
| 16.75 | 0.032 | 0.044 | 0.036 | 0.032 | 0.006 | 0.023 |
| 17.25 | 0.039 | 0.044 | 0.039 | 0.028 | 0.007 | 0.022 |
| 17.75 | 0.059 | 0.038 | 0.036 | 0.025 | 0.007 | 0.022 |
| 18.25 | 0.036 | 0.028 | 0.026 | 0.023 | 0.008 | 0.021 |
| 18.75 | 0.037 | 0.027 | 0.024 | 0.026 | 0.009 | 0.021 |
| 19.25 | 0.031 | 0.033 | 0.033 | 0.028 | 0.010 | 0.024 |
| 19.75 | 0.019 | 0.034 | 0.032 | 0.025 | 0.012 | 0.026 |
| 20.25 | 0.009 | 0.026 | 0.024 | 0.021 | 0.014 | 0.027 |
| 20.75 | 0.016 | 0.017 | 0.017 | 0.021 | 0.019 | 0.028 |
| 21.25 | 0.035 | 0.017 | 0.017 | 0.031 | 0.031 | 0.034 |
| 21.75 | 0.038 | 0.023 | 0.027 | 0.047 | 0.050 | 0.045 |
| 22.25 | 0.037 | 0.037 | 0.038 | 0.055 | 0.071 | 0.053 |
| 22.75 | 0.043 | 0.041 | 0.049 | 0.055 | 0.079 | 0.060 |
| 23.25 | 0.063 | 0.052 | 0.064 | 0.061 | 0.073 | 0.064 |
| 23.75 | 0.060 | 0.071 | 0.077 | 0.059 | 0.066 | 0.052 |
| 24.25 | 0.053 | 0.074 | 0.056 | 0.037 | 0.052 | 0.028 |
| 24.75 | 0.059 | 0.029 | 0.018 | 0.016 | 0.039 | 0.012 |
| 25.25 | 0.014 | 0.005 | 0.005 | 0.006 | 0.025 | 0.006 |
| 25.75 | 0.000 | 0.002 | 0.003 | 0.003 | 0.012 | 0.004 |
| 26.25 | 0.000 | 0.001 | 0.002 | 0.002 | 0.005 | 0.003 |
| 26.75 | 0.000 | 0.001 | 0.001 | 0.001 | 0.003 | 0.002 |
| 27.25 | 0.000 | 0.001 | 0.001 | 0.001 | 0.002 | 0.002 |
| 27.75 | 0.000 | 0.000 | 0.001 | 0.001 | 0.001 | 0.001 |
| 28.25 | 0.000 | 0.000 | 0.001 | 0.001 | 0.001 | 0.001 |

The spectrum of Mn in 1/THz, smoothed by a Gaussian of σ = 0.30 THz, up to 28.2 THz and without the empty rows:

| THz | Harmonic | 300 K | 400 K | 525 K | 650 K | 750 K |
| --- | --- | --- | --- | --- | --- | --- |
| 0.25 | 0.011 | 0.003 | 0.003 | 0.009 | 0.017 | 0.010 |
| 0.75 | 0.024 | 0.019 | 0.016 | 0.029 | 0.036 | 0.032 |
| 1.25 | 0.031 | 0.043 | 0.040 | 0.044 | 0.055 | 0.046 |
| 1.75 | 0.042 | 0.057 | 0.061 | 0.062 | 0.072 | 0.060 |
| 2.25 | 0.070 | 0.084 | 0.081 | 0.070 | 0.078 | 0.075 |
| 2.75 | 0.076 | 0.092 | 0.094 | 0.065 | 0.070 | 0.076 |
| 3.25 | 0.054 | 0.067 | 0.073 | 0.061 | 0.066 | 0.075 |
| 3.75 | 0.029 | 0.070 | 0.075 | 0.066 | 0.073 | 0.076 |
| 4.25 | 0.045 | 0.085 | 0.092 | 0.074 | 0.081 | 0.079 |
| 4.75 | 0.054 | 0.100 | 0.103 | 0.093 | 0.081 | 0.081 |
| 5.25 | 0.073 | 0.128 | 0.109 | 0.110 | 0.078 | 0.086 |
| 5.75 | 0.107 | 0.105 | 0.091 | 0.101 | 0.079 | 0.080 |
| 6.25 | 0.118 | 0.082 | 0.073 | 0.084 | 0.079 | 0.069 |
| 6.75 | 0.106 | 0.074 | 0.072 | 0.072 | 0.073 | 0.066 |
| 7.25 | 0.098 | 0.071 | 0.071 | 0.062 | 0.075 | 0.064 |
| 7.75 | 0.082 | 0.048 | 0.054 | 0.051 | 0.072 | 0.060 |
| 8.25 | 0.035 | 0.032 | 0.038 | 0.045 | 0.063 | 0.059 |
| 8.75 | 0.028 | 0.031 | 0.038 | 0.049 | 0.058 | 0.065 |
| 9.25 | 0.045 | 0.045 | 0.053 | 0.060 | 0.058 | 0.074 |
| 9.75 | 0.036 | 0.065 | 0.073 | 0.073 | 0.066 | 0.072 |
| 10.25 | 0.046 | 0.083 | 0.081 | 0.077 | 0.064 | 0.061 |
| 10.75 | 0.094 | 0.063 | 0.060 | 0.064 | 0.052 | 0.047 |
| 11.25 | 0.072 | 0.031 | 0.033 | 0.048 | 0.038 | 0.034 |
| 11.75 | 0.092 | 0.015 | 0.018 | 0.032 | 0.028 | 0.024 |
| 12.25 | 0.050 | 0.008 | 0.011 | 0.019 | 0.021 | 0.018 |
| 12.75 | 0.068 | 0.006 | 0.007 | 0.013 | 0.019 | 0.016 |
| 13.25 | 0.043 | 0.006 | 0.007 | 0.012 | 0.017 | 0.015 |
| 13.75 | 0.009 | 0.007 | 0.008 | 0.013 | 0.018 | 0.016 |
| 14.25 | 0.007 | 0.007 | 0.009 | 0.015 | 0.019 | 0.018 |
| 14.75 | 0.005 | 0.008 | 0.011 | 0.016 | 0.022 | 0.022 |
| 15.25 | 0.003 | 0.010 | 0.013 | 0.021 | 0.026 | 0.030 |
| 15.75 | 0.022 | 0.017 | 0.018 | 0.031 | 0.029 | 0.042 |
| 16.25 | 0.079 | 0.031 | 0.030 | 0.043 | 0.036 | 0.046 |
| 16.75 | 0.072 | 0.050 | 0.050 | 0.048 | 0.039 | 0.052 |
| 17.25 | 0.035 | 0.070 | 0.072 | 0.051 | 0.040 | 0.057 |
| 17.75 | 0.036 | 0.082 | 0.073 | 0.050 | 0.041 | 0.048 |
| 18.25 | 0.036 | 0.069 | 0.057 | 0.045 | 0.038 | 0.039 |
| 18.75 | 0.040 | 0.049 | 0.041 | 0.037 | 0.030 | 0.029 |
| 19.25 | 0.011 | 0.037 | 0.035 | 0.027 | 0.024 | 0.020 |
| 19.75 | 0.002 | 0.021 | 0.024 | 0.016 | 0.015 | 0.013 |
| 20.25 | 0.001 | 0.010 | 0.010 | 0.009 | 0.009 | 0.008 |
| 20.75 | 0.002 | 0.005 | 0.004 | 0.006 | 0.007 | 0.006 |
| 21.25 | 0.002 | 0.002 | 0.002 | 0.004 | 0.008 | 0.004 |
| 21.75 | 0.001 | 0.002 | 0.002 | 0.003 | 0.005 | 0.004 |
| 22.25 | 0.000 | 0.002 | 0.002 | 0.003 | 0.003 | 0.003 |
| 22.75 | 0.000 | 0.001 | 0.001 | 0.002 | 0.003 | 0.002 |
| 23.25 | 0.001 | 0.001 | 0.001 | 0.002 | 0.002 | 0.002 |
| 23.75 | 0.001 | 0.001 | 0.001 | 0.002 | 0.002 | 0.002 |
| 24.25 | 0.000 | 0.001 | 0.001 | 0.001 | 0.002 | 0.002 |
| 24.75 | 0.000 | 0.001 | 0.001 | 0.001 | 0.001 | 0.001 |
| 25.25 | 0.000 | 0.000 | 0.000 | 0.001 | 0.001 | 0.001 |
| 25.75 | 0.000 | 0.000 | 0.000 | 0.001 | 0.001 | 0.001 |
| 26.25 | 0.000 | 0.000 | 0.000 | 0.001 | 0.001 | 0.001 |
| 26.75 | 0.000 | 0.000 | 0.000 | 0.000 | 0.001 | 0.001 |
| 27.25 | 0.000 | 0.000 | 0.000 | 0.000 | 0.001 | 0.001 |
| 27.75 | 0.000 | 0.000 | 0.000 | 0.000 | 0.001 | 0.001 |
| 28.25 | 0.000 | 0.000 | 0.000 | 0.000 | 0.001 | 0.001 |

The spectrum of Pd in 1/THz, smoothed by a Gaussian of σ = 0.30 THz, up to 28.2 THz and without the empty rows:

| THz | Harmonic | 300 K | 400 K | 525 K | 650 K | 750 K |
| --- | --- | --- | --- | --- | --- | --- |
| 0.25 | 0.019 | 0.006 | 0.006 | 0.015 | 0.033 | 0.017 |
| 0.75 | 0.042 | 0.041 | 0.036 | 0.053 | 0.068 | 0.060 |
| 1.25 | 0.080 | 0.093 | 0.090 | 0.090 | 0.095 | 0.094 |
| 1.75 | 0.116 | 0.123 | 0.139 | 0.134 | 0.120 | 0.135 |
| 2.25 | 0.175 | 0.170 | 0.171 | 0.192 | 0.157 | 0.178 |
| 2.75 | 0.237 | 0.214 | 0.198 | 0.202 | 0.175 | 0.190 |
| 3.25 | 0.182 | 0.215 | 0.193 | 0.192 | 0.172 | 0.189 |
| 3.75 | 0.159 | 0.176 | 0.175 | 0.174 | 0.162 | 0.169 |
| 4.25 | 0.151 | 0.138 | 0.144 | 0.134 | 0.152 | 0.143 |
| 4.75 | 0.094 | 0.110 | 0.114 | 0.104 | 0.123 | 0.116 |
| 5.25 | 0.072 | 0.104 | 0.101 | 0.094 | 0.090 | 0.103 |
| 5.75 | 0.069 | 0.084 | 0.090 | 0.090 | 0.070 | 0.093 |
| 6.25 | 0.061 | 0.080 | 0.081 | 0.079 | 0.063 | 0.077 |
| 6.75 | 0.063 | 0.071 | 0.070 | 0.065 | 0.058 | 0.061 |
| 7.25 | 0.051 | 0.054 | 0.055 | 0.050 | 0.051 | 0.046 |
| 7.75 | 0.030 | 0.040 | 0.039 | 0.036 | 0.043 | 0.034 |
| 8.25 | 0.017 | 0.029 | 0.028 | 0.027 | 0.034 | 0.026 |
| 8.75 | 0.022 | 0.022 | 0.023 | 0.022 | 0.028 | 0.023 |
| 9.25 | 0.027 | 0.023 | 0.027 | 0.023 | 0.025 | 0.026 |
| 9.75 | 0.025 | 0.030 | 0.034 | 0.027 | 0.025 | 0.028 |
| 10.25 | 0.025 | 0.038 | 0.039 | 0.029 | 0.026 | 0.028 |
| 10.75 | 0.027 | 0.035 | 0.035 | 0.029 | 0.027 | 0.025 |
| 11.25 | 0.039 | 0.028 | 0.027 | 0.026 | 0.026 | 0.022 |
| 11.75 | 0.048 | 0.019 | 0.019 | 0.020 | 0.022 | 0.018 |
| 12.25 | 0.027 | 0.011 | 0.012 | 0.013 | 0.017 | 0.014 |
| 12.75 | 0.032 | 0.006 | 0.007 | 0.009 | 0.013 | 0.010 |
| 13.25 | 0.032 | 0.004 | 0.005 | 0.008 | 0.010 | 0.009 |
| 13.75 | 0.012 | 0.003 | 0.005 | 0.008 | 0.010 | 0.008 |
| 14.25 | 0.007 | 0.003 | 0.004 | 0.008 | 0.011 | 0.007 |
| 14.75 | 0.008 | 0.004 | 0.004 | 0.007 | 0.013 | 0.007 |
| 15.25 | 0.003 | 0.004 | 0.005 | 0.006 | 0.013 | 0.007 |
| 15.75 | 0.003 | 0.004 | 0.004 | 0.005 | 0.012 | 0.005 |
| 16.25 | 0.006 | 0.003 | 0.003 | 0.004 | 0.010 | 0.004 |
| 16.75 | 0.008 | 0.002 | 0.002 | 0.003 | 0.009 | 0.004 |
| 17.25 | 0.003 | 0.002 | 0.002 | 0.003 | 0.007 | 0.003 |
| 17.75 | 0.001 | 0.002 | 0.003 | 0.003 | 0.006 | 0.003 |
| 18.25 | 0.005 | 0.002 | 0.002 | 0.003 | 0.004 | 0.002 |
| 18.75 | 0.004 | 0.002 | 0.002 | 0.002 | 0.002 | 0.002 |
| 19.25 | 0.001 | 0.001 | 0.001 | 0.002 | 0.002 | 0.002 |
| 19.75 | 0.000 | 0.001 | 0.001 | 0.001 | 0.001 | 0.001 |
| 20.25 | 0.000 | 0.001 | 0.001 | 0.001 | 0.001 | 0.001 |
| 20.75 | 0.000 | 0.000 | 0.000 | 0.001 | 0.001 | 0.001 |
| 21.25 | 0.000 | 0.000 | 0.000 | 0.001 | 0.001 | 0.001 |
| 21.75 | 0.000 | 0.000 | 0.000 | 0.001 | 0.001 | 0.001 |
| 22.25 | 0.000 | 0.000 | 0.000 | 0.000 | 0.001 | 0.001 |
| 22.75 | 0.000 | 0.000 | 0.000 | 0.000 | 0.001 | 0.001 |
| 23.25 | 0.000 | 0.000 | 0.000 | 0.000 | 0.001 | 0.000 |

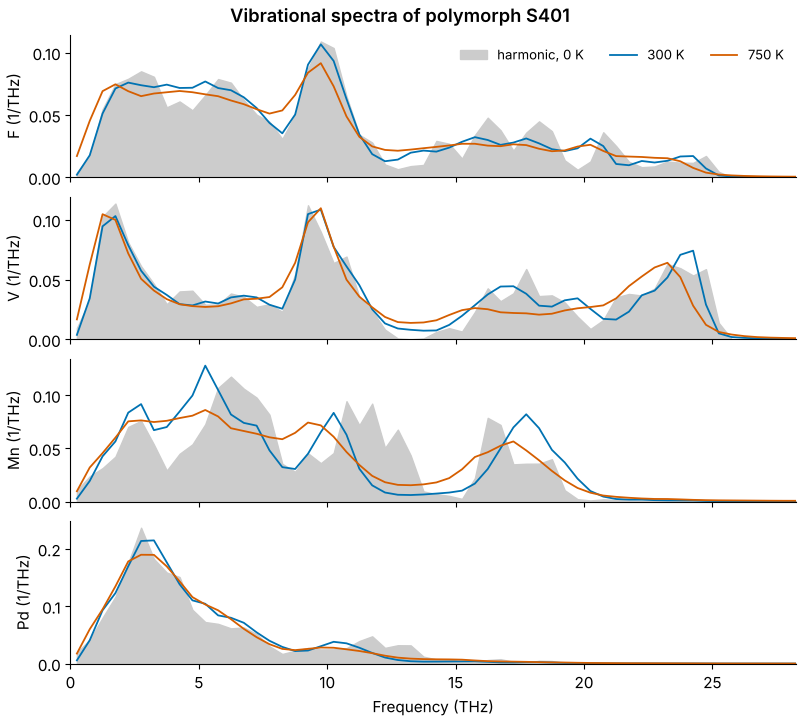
Each element's vibrational spectrum in polymorph S401, from its velocities at 300 and 750 K, over the harmonic spectrum of the same box at 0 K (grey). Each curve has an area of 1.

Each element's mean frequency is the first moment of its spectrum before smoothing, from 0.2 THz to a quarter above the highest harmonic mode. Broad tails count in it, so it can rise while the peaks fall. The table has it in THz, with the error from the scatter between parts of the run, and its change from the harmonic one.

| Element | Harmonic | 300 K | 400 K | 525 K | 650 K | 750 K |
| --- | --- | --- | --- | --- | --- | --- |
| F | 9.50 | 9.41 ± 0.07 (−1.0%) | 9.38 ± 0.05 (−1.2%) | 9.27 ± 0.10 (−2.3%) | 9.36 ± 0.11 (−1.4%) | 9.23 ± 0.07 (−2.8%) |
| V | 11.56 | 11.66 ± 0.17 (+0.8%) | 11.58 ± 0.05 (+0.1%) | 11.41 ± 0.20 (−1.4%) | 11.45 ± 0.18 (−1.0%) | 11.29 ± 0.15 (−2.4%) |
| Mn | 8.99 | 8.84 ± 0.24 (−1.8%) | 8.79 ± 0.09 (−2.3%) | 8.85 ± 0.13 (−1.6%) | 8.59 ± 0.09 (−4.5%) | 8.85 ± 0.10 (−1.6%) |
| Pd | 5.19 | 4.82 ± 0.05 (−7.2%) | 4.90 ± 0.08 (−5.7%) | 4.86 ± 0.02 (−6.3%) | 5.21 ± 0.13 (+0.3%) | 4.87 ± 0.06 (−6.3%) |

In the heating the potential warned, for 2% of the configurations, that its answers are less reliable.

In the runs at fixed temperatures the potential warned, for 3% of the configurations, that its answers are less reliable.

## The melt of MnV3Pd2F21

Classical molecular dynamics of the melt in a learned interatomic potential, with diffusion from mean squared displacements and viscosity from the Green–Kubo relation. A melt has no memory of a polymorph, so this holds for the composition. The box holds 243 atoms for 246 ps, so the melt cannot part into two liquids or lose a gas as a real one might, and diffusion in so small a box is somewhat too slow. The nuclei are classical, and the potential has no explicit electrons.

A box of 243 atoms was melted at 1520 K and drawn out into a cube. Copies were run at 1.05, 1.2 and 1.35 times 810 K, a working value that was set from the runs on polymorph S401 and is not a melting point. Each settled for 36 ps and was measured for 60 ps at zero pressure, and then ran for 150 ps at its mean volume with a weak thermostat. The time step was 2 fs.

A run is left out if it swelled to over 2.5 times the volume of the crystal at rest, as when something boils off, or if its volume drifted steadily by over 6% from the first three tenths of the measured stretch to the last three. So is any run hotter than one that swelled. A first set of runs, a third as long, had not settled. So here a run may drift by up to 12%, and must agree with the first within their combined error.

| T (K) | Volume over the crystal's | In a shorter run | Drift (%) | Kept |
| --- | --- | --- | --- | --- |
| 850 | 1.85 ± 0.04 | 1.92 ± 0.12 | 0.6 | yes |
| 970 | 2.62 ± 0.47 | 1.78 ± 0.07 | 56.0 | no |
| 1090 | 2.11 ± 0.06 | 2.65 ± 0.40 | 2.4 | no |

### Density and heat capacity

The enthalpy is measured from the crystal at rest, whose volume is 13.55 Å³ per atom. Errors are from five blocks, and are doubled, since a melt's blocks are correlated. The density is 1.66054 × 30.354/V, where 30.354 is the mean atomic mass.

| T set (K) | T found (K) | Enthalpy (meV/atom) | V (Å³/atom) | Density (g/cm³) |
| --- | --- | --- | --- | --- |
| 850 | 842 | 274.2 ± 2.8 | 25.07 ± 0.49 | 2.011 ± 0.039 |

A melt that is still settling, or boiling, shows a drift. These are successive tenths of each measured stretch, as the enthalpy and V.

| Tenth | 850 K |
| --- | --- |
| 1 | 274.1, 24.43 |
| 2 | 265.8, 24.48 |
| 3 | 272.5, 25.08 |
| 4 | 279.3, 25.37 |
| 5 | 282.6, 25.45 |
| 6 | 272.6, 26.02 |
| 7 | 271.9, 25.41 |
| 8 | 272.0, 25.32 |
| 9 | 270.6, 24.63 |
| 10 | 280.6, 24.52 |

### Structure

g(r) is the density of one element's atoms at a distance r from another's, over their mean density. It was gathered in steps of 0.05 Å, and is printed in steps of 0.1 Å from the first that isn't empty.

At 850 K:

| r (Å) | F–F | F–V | F–Mn | F–Pd | V–V | V–Mn | V–Pd | Mn–Mn | Mn–Pd | Pd–Pd |
| --- | --- | --- | --- | --- | --- | --- | --- | --- | --- | --- |
| 1.55 | 0 | 0.23 | 0 | 0 | 0 | 0 | 0 | 0 | 0 | 0 |
| 1.65 | 0 | 12.09 | 0.85 | 0 | 0 | 0 | 0 | 0 | 0 | 0 |
| 1.75 | 0 | 21.87 | 5.06 | 0.08 | 0 | 0 | 0 | 0 | 0 | 0 |
| 1.85 | 0 | 5.32 | 9.21 | 3.25 | 0 | 0 | 0 | 0 | 0 | 0 |
| 1.95 | 0 | 1.63 | 8.26 | 10.93 | 0 | 0 | 0 | 0 | 0 | 0 |
| 2.05 | 0.02 | 0.82 | 5.64 | 8.08 | 0 | 0 | 0 | 0 | 0 | 0 |
| 2.15 | 0.19 | 0.35 | 3.33 | 2.60 | 0 | 0 | 0 | 0 | 0 | 0 |
| 2.25 | 0.86 | 0.15 | 1.69 | 0.61 | 0 | 0 | 0 | 0 | 0 | 0 |
| 2.35 | 1.84 | 0.09 | 0.89 | 0.21 | 0 | 0 | 0 | 0 | 0 | 0 |
| 2.45 | 2.46 | 0.06 | 0.55 | 0.15 | 0 | 0 | 0 | 0 | 0 | 0 |
| 2.55 | 2.55 | 0.04 | 0.40 | 0.20 | 0 | 0 | 0 | 0 | 0 | 0.01 |
| 2.65 | 2.39 | 0.05 | 0.28 | 0.28 | 0 | 0 | 0 | 0 | 0.03 | 0.23 |
| 2.75 | 2.19 | 0.05 | 0.22 | 0.37 | 0 | 0.02 | 0 | 0.08 | 0.23 | 0.68 |
| 2.85 | 1.91 | 0.07 | 0.27 | 0.47 | 0 | 0.04 | 0.06 | 0.31 | 0.79 | 2.42 |
| 2.95 | 1.61 | 0.09 | 0.28 | 0.56 | 0.03 | 0.13 | 0.16 | 1.43 | 1.56 | 4.43 |
| 3.05 | 1.29 | 0.13 | 0.33 | 0.65 | 0.04 | 0.35 | 0.31 | 2.71 | 2.37 | 4.84 |
| 3.15 | 1.04 | 0.18 | 0.40 | 0.73 | 0.06 | 0.48 | 0.21 | 3.70 | 3.45 | 4.99 |
| 3.25 | 0.89 | 0.24 | 0.52 | 0.79 | 0.07 | 0.62 | 0.33 | 4.41 | 4.10 | 4.80 |
| 3.35 | 0.86 | 0.32 | 0.62 | 0.83 | 0.09 | 0.70 | 0.47 | 4.66 | 5.62 | 6.27 |
| 3.45 | 0.90 | 0.42 | 0.82 | 0.90 | 0.09 | 0.84 | 0.69 | 6.28 | 6.50 | 6.38 |
| 3.55 | 0.85 | 0.52 | 1.03 | 0.99 | 0.19 | 1.34 | 0.93 | 9.03 | 6.32 | 6.22 |
| 3.65 | 0.78 | 0.64 | 1.15 | 1.01 | 0.24 | 1.80 | 1.17 | 10.28 | 6.13 | 5.53 |
| 3.75 | 0.79 | 0.72 | 1.27 | 1.08 | 0.34 | 2.13 | 1.03 | 10.71 | 4.94 | 3.97 |
| 3.85 | 0.86 | 0.83 | 1.40 | 1.06 | 0.28 | 2.05 | 0.91 | 7.70 | 3.93 | 2.67 |
| 3.95 | 0.90 | 0.87 | 1.43 | 1.09 | 0.28 | 1.32 | 0.66 | 4.53 | 2.70 | 1.67 |
| 4.05 | 0.86 | 0.94 | 1.44 | 1.10 | 0.27 | 0.89 | 0.57 | 2.42 | 1.50 | 1.30 |
| 4.15 | 0.79 | 1.01 | 1.50 | 1.19 | 0.37 | 0.55 | 0.52 | 1.65 | 1.19 | 0.86 |
| 4.25 | 0.77 | 1.05 | 1.57 | 1.27 | 0.50 | 0.41 | 0.60 | 0.99 | 0.98 | 0.90 |
| 4.35 | 0.79 | 1.06 | 1.63 | 1.35 | 0.60 | 0.50 | 0.61 | 0.98 | 0.94 | 0.80 |
| 4.45 | 0.83 | 1.06 | 1.69 | 1.47 | 0.66 | 0.46 | 0.77 | 1.00 | 1.02 | 0.75 |
| 4.55 | 0.87 | 1.07 | 1.69 | 1.50 | 0.99 | 0.50 | 0.72 | 1.05 | 1.01 | 0.78 |
| 4.65 | 0.93 | 1.03 | 1.56 | 1.42 | 1.04 | 0.61 | 0.82 | 0.83 | 1.04 | 0.93 |
| 4.75 | 0.97 | 1.00 | 1.41 | 1.34 | 1.24 | 0.61 | 0.91 | 1.09 | 1.09 | 0.88 |
| 4.85 | 1.01 | 0.97 | 1.29 | 1.23 | 1.30 | 0.68 | 1.00 | 1.21 | 1.20 | 0.90 |
| 4.95 | 1.06 | 0.95 | 1.16 | 1.15 | 1.46 | 0.81 | 1.02 | 1.51 | 1.31 | 0.92 |
| 5.05 | 1.10 | 0.94 | 1.10 | 1.12 | 1.53 | 0.80 | 0.96 | 1.40 | 1.55 | 0.83 |
| 5.15 | 1.11 | 0.94 | 1.09 | 1.10 | 1.58 | 0.90 | 0.99 | 1.77 | 1.52 | 1.00 |
| 5.25 | 1.12 | 0.95 | 1.06 | 1.10 | 1.60 | 0.91 | 1.05 | 1.67 | 1.55 | 1.11 |
| 5.35 | 1.12 | 0.97 | 1.17 | 1.10 | 1.58 | 0.95 | 1.06 | 1.86 | 1.59 | 1.21 |
| 5.45 | 1.11 | 0.97 | 1.18 | 1.07 | 1.56 | 0.99 | 1.00 | 2.27 | 1.74 | 1.12 |
| 5.55 | 1.08 | 1.01 | 1.15 | 1.08 | 1.54 | 0.99 | 0.99 | 1.98 | 1.45 | 1.31 |
| 5.65 | 1.07 | 1.02 | 1.08 | 1.04 | 1.48 | 1.05 | 0.95 | 2.35 | 1.60 | 1.30 |
| 5.75 | 1.06 | 1.01 | 1.06 | 1.01 | 1.44 | 0.96 | 1.06 | 2.41 | 1.65 | 1.40 |
| 5.85 | 1.04 | 1.04 | 1.04 | 0.97 | 1.40 | 1.01 | 1.05 | 2.19 | 1.66 | 1.38 |
| 5.95 | 1.03 | 1.05 | 1.00 | 0.97 | 1.32 | 0.95 | 1.03 | 2.04 | 1.64 | 1.57 |

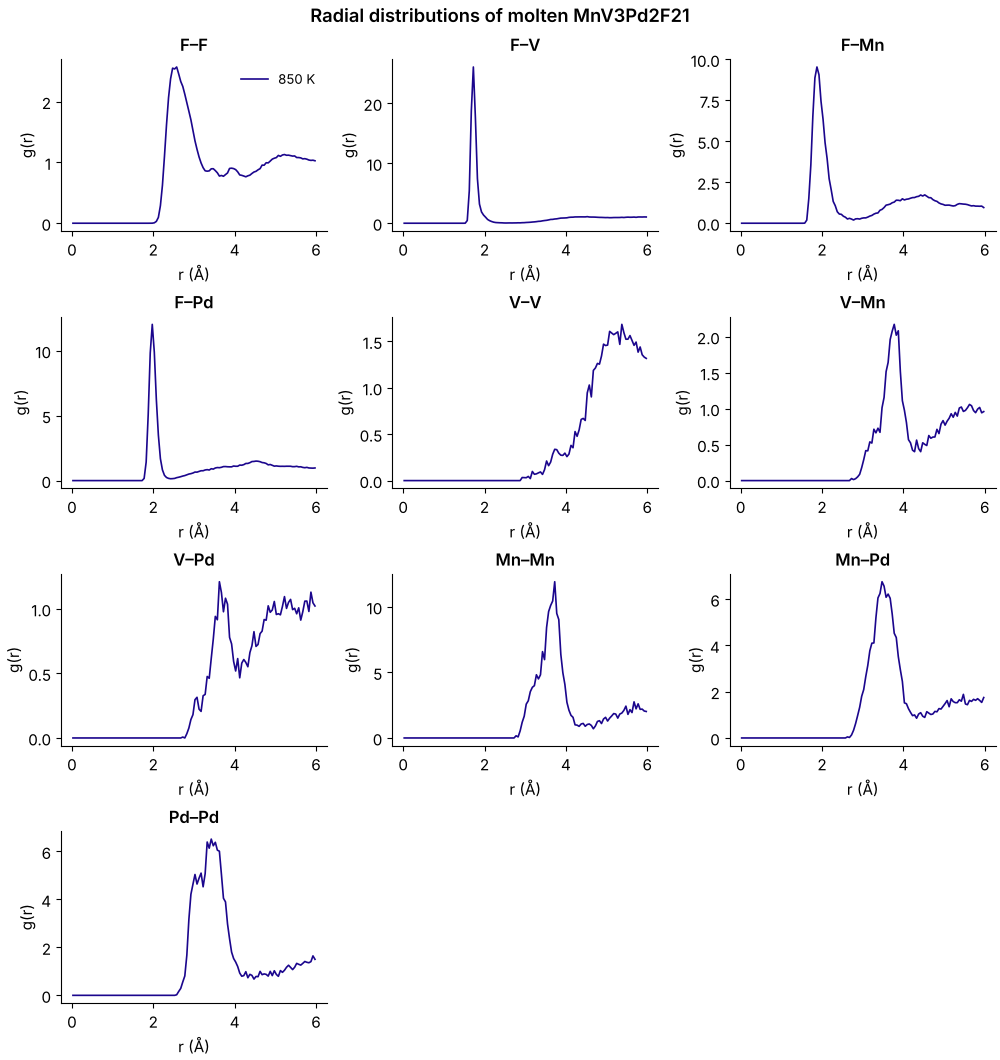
The radial distribution of each pair of elements in molten MnV3Pd2F21, at 850 K.

The number of neighbours is the integral of 4πr²ρ g(r) out to the minimum after the first peak, on the finer steps. A peak under 0.8 doesn't count, and a pair is left out unless g(r), smoothed, then falls to under 1 and under 0.6 of the peak within the range gathered.

| T (K) | Pair | Peak (Å) | Height | Minimum (Å) | Of the second round the first | Of the first round the second |
| --- | --- | --- | --- | --- | --- | --- |
| 850 | F–F | 2.58 | 2.6 | 4.30 | 10.23 | 10.23 |
| 850 | F–V | 1.73 | 26.1 | 2.60 | 0.73 | 5.13 |
| 850 | F–Mn | 1.88 | 9.5 | 2.80 | 0.27 | 5.57 |
| 850 | F–Pd | 1.98 | 12.0 | 2.50 | 0.39 | 4.05 |
| 850 | V–Mn | 3.78 | 2.2 | 4.30 | 0.35 | 1.04 |
| 850 | V–Pd | 3.62 | 1.2 | 4.15 | 0.38 | 0.57 |
| 850 | Mn–Mn | 3.73 | 11.9 | 4.70 | 1.86 | 1.86 |
| 850 | Mn–Pd | 3.48 | 6.8 | 4.35 | 2.47 | 1.23 |
| 850 | Pd–Pd | 3.43 | 6.5 | 4.50 | 2.65 | 2.65 |

### Diffusion

The mean squared displacement of F, in Å²:

| Time (ps) | 850 K |
| --- | --- |
| 0.1 | 0.38 |
| 0.2 | 1.02 |
| 0.3 | 1.80 |
| 0.7 | 4.94 |
| 1.2 | 7.93 |
| 2.3 | 13.19 |
| 4.3 | 21.70 |
| 8.0 | 36.65 |
| 15.0 | 66.11 |
| 22.5 | 99.12 |
| 30.0 | 130.81 |
| 37.5 | 162.00 |
| 45.0 | 195.16 |
| 52.5 | 226.69 |
| 60.0 | 266.01 |

The mean squared displacement of V, in Å²:

| Time (ps) | 850 K |
| --- | --- |
| 0.1 | 0.14 |
| 0.2 | 0.47 |
| 0.3 | 0.93 |
| 0.7 | 3.32 |
| 1.2 | 6.57 |
| 2.3 | 13.33 |
| 4.3 | 24.76 |
| 8.0 | 45.36 |
| 15.0 | 85.83 |
| 22.5 | 131.42 |
| 30.0 | 175.02 |
| 37.5 | 217.92 |
| 45.0 | 263.66 |
| 52.5 | 309.07 |
| 60.0 | 363.43 |

The mean squared displacement of Mn, in Å²:

| Time (ps) | 850 K |
| --- | --- |
| 0.1 | 0.14 |
| 0.2 | 0.27 |
| 0.3 | 0.38 |
| 0.7 | 0.71 |
| 1.2 | 1.00 |
| 2.3 | 1.48 |
| 4.3 | 2.15 |
| 8.0 | 3.41 |
| 15.0 | 5.93 |
| 22.5 | 8.46 |
| 30.0 | 11.67 |
| 37.5 | 14.38 |
| 45.0 | 16.45 |
| 52.5 | 17.64 |
| 60.0 | 21.57 |

The mean squared displacement of Pd, in Å²:

| Time (ps) | 850 K |
| --- | --- |
| 0.1 | 0.11 |
| 0.2 | 0.23 |
| 0.3 | 0.33 |
| 0.7 | 0.65 |
| 1.2 | 0.91 |
| 2.3 | 1.25 |
| 4.3 | 1.77 |
| 8.0 | 2.72 |
| 15.0 | 4.82 |
| 22.5 | 7.09 |
| 30.0 | 9.16 |
| 37.5 | 10.73 |
| 45.0 | 11.94 |
| 52.5 | 13.14 |
| 60.0 | 16.24 |

D is a sixth of the slope between a tenth and four tenths of the run, with an error from resampling the atoms. The table has it in 10⁻⁵ cm²/s, which is a tenth of an Å²/ps.

| Element | 850 K |
| --- | --- |
| F | 7.30 ± 0.65 |
| V | 10.13 ± 1.85 |
| Mn | 0.56 ± 0.06 |
| Pd | 0.39 ± 0.03 |

### Ionic conductivity

If the ions moved independently with their nominal charges, σ would be Σ N q² D / (V kT), which is 16.02 S/cm when q is in e, D in Å²/ps, V in Å³ and kT in eV. At 850 K that is 16.02 × (189 × 1² × 0.7295 + 27 × 5² × 1.0133 + 9 × 2² × 0.0556 + 18 × 2² × 0.0390)/(6092 × 0.0732) = 29.68 S/cm. Ions that are bound in a complex move together and carry less. So the second value uses the growth of the squared total dipole, Σ q r, between 1 and 3 ps, in the place of 6 t Σ N q² D. Its error is from five blocks.

| T (K) | Independent (S/cm) | Dipole's growth over 6 t V (e²/Å ps) | Together (S/cm) |
| --- | --- | --- | --- |
| 850 | 29.68 ± 4.50 | 8.21e-4 ± 1.49e-4 | 0.18 ± 0.03 |

### Viscosity

The viscosity is V/kT times the integral of a shear stress's correlation with itself. Five independent shear stresses were followed, each in two halves of the run, and the error is the standard error of those ten. The table has the integral in mPa s against its upper limit.

| Limit (ps) | 850 K |
| --- | --- |
| 0.2 | 0.56 ± 0.08 |
| 0.4 | 0.77 ± 0.16 |
| 0.6 | 0.95 ± 0.22 |
| 0.8 | 1.12 ± 0.28 |
| 1.0 | 1.32 ± 0.35 |
| 1.2 | 1.50 ± 0.41 |
| 1.4 | 1.65 ± 0.47 |
| 1.6 | 1.82 ± 0.53 |
| 1.8 | 2.00 ± 0.59 |
| 2.0 | 2.18 ± 0.65 |
| 2.2 | 2.34 ± 0.71 |
| 2.4 | 2.49 ± 0.76 |
| 2.6 | 2.65 ± 0.81 |
| 2.8 | 2.79 ± 0.88 |
| 3.0 | 2.93 ± 0.93 |
| 3.2 | 3.06 ± 0.98 |
| 3.4 | 3.20 ± 1.04 |
| 3.6 | 3.34 ± 1.09 |
| 3.8 | 3.46 ± 1.13 |
| 4.0 | 3.57 ± 1.18 |

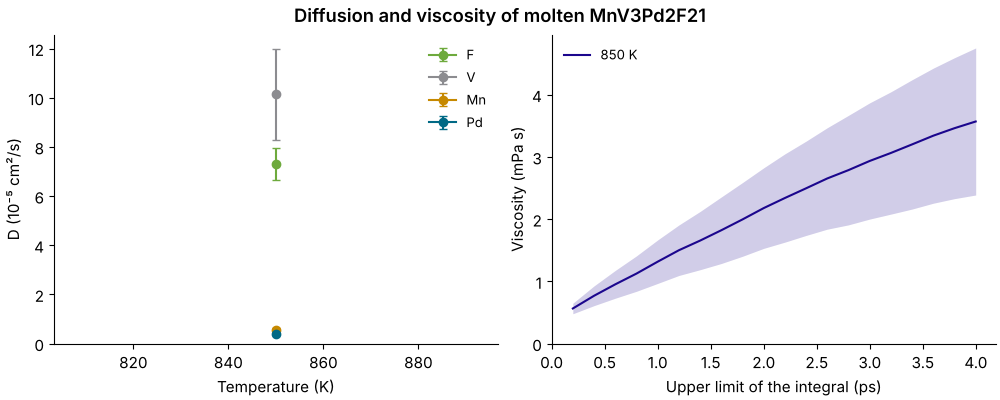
Each element's diffusion coefficient in molten MnV3Pd2F21 at the one temperature that was kept (left), and the Green–Kubo integral of its shear stress with its standard error (right). Its noise grows with the limit, so a viscosity is read from the first stretch that rises by under 15%, if there is one, and leaves out any later drift.

Noise grows with the limit, so the value taken is the mean over the first stretch, from 0.6, 1, 1.4 or 2 ps to twice that, in which the integral rises by under 15%. Half that stretch's change is added to its error in quadrature. Failing such a stretch the last is used, and gives only a lower limit if the rise is larger than the error. At 850 K it is over 2.91 ± 1.16 mPa s, from 2 to 4 ps.

